# Simulated properties of Ta3Al5Te12N2, polymorph S13

The nominal charges in Ta3Al5Te12N2 are Ta +5, Al +3, Te -2 and N -3. A structure search gave the polymorphs and their orderings their names. “The learned potential” is the interatomic potential of that search. Our DFT code, like VASP, is a plane-wave DFT code. These logs supplement a report on the compound, whose other calculations supply the inputs that aren't derived here.

S13, an ordered state, as relaxed in r²SCAN+rVV10 with no U, in fractional coordinates:
P1; a 7.901, b 11.345, c 15.035, α 85.2, β 82.4, γ 89.8
Ta 0.225 0.558 0.778
Ta 0.898 0.458 0.899
Ta 0.960 0.597 0.644
Ta 0.721 0.639 0.799
Ta 0.495 0.459 0.899
Ta 0.558 0.598 0.644
Al 0.248 0.240 0.692
Al 0.322 0.780 0.385
Al 0.612 0.222 0.171
Al 0.133 0.931 0.172
Al 0.574 0.084 0.340
Al 0.749 0.226 0.688
Al 0.828 0.798 0.373
Al 0.152 0.180 0.117
Al 0.602 0.935 0.168
Al 0.112 0.104 0.330
Te 0.895 0.316 0.086
Te 0.050 0.654 0.438
Te 0.688 0.873 0.822
Te 0.014 0.099 0.664
Te 0.208 0.317 0.857
Te 0.259 0.754 0.643
Te 0.307 0.990 0.442
Te 0.217 0.006 0.998
Te 0.270 0.455 0.605
Te 0.674 0.603 0.990
Te 0.532 0.316 0.340
Te 0.361 0.769 0.209
Te 0.393 0.339 0.085
Te 0.572 0.657 0.439
Te 0.196 0.776 0.836
Te 0.501 0.107 0.652
Te 0.706 0.273 0.858
Te 0.763 0.794 0.636
Te 0.825 0.015 0.430
Te 0.571 0.991 0.995
Te 0.776 0.423 0.581
Te 0.174 0.576 0.971
Te 0.176 0.324 0.359
Te 0.862 0.790 0.194
N 0.950 0.543 0.776
N 0.599 0.071 0.220
N 0.501 0.549 0.777
N 0.129 0.074 0.215
Ta has 5 to 7 Te/N at 2.01–3.02 Å (uncounted ones from 3.10); Al has 4 Te/N at 1.78–2.83 Å; Te–Te contacts of 2.79–3.06 Å.
By those neighbours, the Ta polyhedra share corners, edges and faces with one another and form chains; the Al polyhedra share corners and edges with one another and form chains. All the bonds between cations and anions together form chains.

A calculation below may use another cell or other axes, or relax the structure again.

## Charges and bonding of Ta3Al5Te12N2 in polymorph S13

It is one ordered structure, in space group P1.

Bader's analysis divides space at the surfaces across which the electron density has no gradient, so that each nucleus has a basin. The basins were found in the density of all electrons, rebuilt from the projector-augmented waves, with the weights of Yu and Trinkle in critic2. The smooth valence density was then added up in them, since a grid can't resolve the cusps at the nuclei.

The cell has 44 atoms, and these vectors in Å, which fix the axes x, y and z and all fractional coordinates: a₁ = (7.9006, -0.0214, -0.0195); a₂ = (0.0746, 11.3447, 0.0530); a₃ = (2.0161, 1.1693, 14.8529). The density is that of r²SCAN+rVV10 in VASP at 600 eV, on a 3×2×2 mesh of k-points, and is tabulated on a grid of 144×192×256 points.

```
       N       E                     dE             d eps       ncg     rms          rms(c)
DAV:   1    -0.103612882478E+04   -0.10361E+04   -0.11480E+01  3032   0.113E+01    0.810E+01
DAV:   2    -0.103605927658E+04    0.69548E-01   -0.83714E-01  3952   0.365E+00    0.510E+01
DAV:   3    -0.103607946360E+04   -0.20187E-01   -0.45851E-01  3664   0.209E+00    0.286E+00
DAV:   4    -0.103605844919E+04    0.21014E-01   -0.11685E-01  3576   0.129E+00    0.126E+00
DAV:   5    -0.103605807305E+04    0.37614E-03   -0.35582E-02  3960   0.549E-01    0.107E+00
DAV:   6    -0.103605797025E+04    0.10280E-03   -0.45390E-03  3792   0.197E-01    0.723E-01
DAV:   7    -0.103605835080E+04   -0.38056E-03   -0.44491E-03  4320   0.212E-01    0.341E-01
DAV:   8    -0.103605815133E+04    0.19947E-03   -0.96632E-04  3744   0.143E-01    0.140E-01
DAV:   9    -0.103605817952E+04   -0.28193E-04   -0.13279E-03  4200   0.923E-02    0.116E-01
DAV:  10    -0.103605815104E+04    0.28486E-04   -0.11766E-04  3296   0.499E-02    0.666E-02
DAV:  11    -0.103605816944E+04   -0.18407E-04   -0.23824E-04  3864   0.411E-02    0.340E-02
DAV:  12    -0.103605816611E+04    0.33355E-05   -0.24760E-05  2328   0.258E-02
   1 F= -.10360582E+04 E0= -.10360582E+04  d E =-.144318E-07
```

This is critic2's table, with the atoms in order of atomic number. Volumes are in bohr³, each of 0.14818 Å³. The last column has the valence electrons in each basin, and the columns cp, ncp and mult, which label the sites, aren't used. Nor are Pop and Lap, the sums of the whole density and its Laplacian, which the cusps spoil.

```
* Integrated atomic properties
# Integrable properties 1 to 4
# Id   cp   ncp   Name  Z   mult     Volume            Pop             Lap          electrons
  1    1    1      N    7   --   8.74777681E+01  8.62212602E+00  9.65577018E-01  6.61508457E+00
  2    2    2      N    7   --   1.56463689E+02  9.36336852E+00 -4.65288083E-01  7.33101906E+00
  3    3    3      N    7   --   8.86418420E+01  8.63301100E+00  3.27025454E-01  6.61994630E+00
  4    4    4      N    7   --   1.56576802E+02  9.38243456E+00  9.27646603E-02  7.32790641E+00
  5    5    5      Al   13  --   5.88327312E+01  1.11720273E+01  1.26865624E+00  1.06217775E+00
  6    6    6      Al   13  --   5.50291921E+01  1.08966910E+01 -8.62383745E-02  1.06020450E+00
  7    7    7      Al   13  --   4.84784961E+01  1.08431364E+01  5.65150187E-03  8.88230885E-01
  8    8    8      Al   13  --   4.64718243E+01  1.09692425E+01  2.49337607E-01  8.79720961E-01
  9    9    9      Al   13  --   4.51523022E+01  1.09555690E+01  5.44182560E-01  8.74262290E-01
  10   10   10     Al   13  --   5.58941128E+01  1.10465924E+01 -2.43777166E-01  1.05775753E+00
  11   11   11     Al   13  --   6.07247238E+01  1.10666138E+01 -5.76476078E-01  1.11279665E+00
  12   12   12     Al   13  --   4.75228255E+01  1.08618538E+01 -8.97930585E-02  8.84612509E-01
  13   13   13     Al   13  --   4.77524669E+01  1.07940223E+01  2.52208767E-02  8.83747694E-01
  14   14   14     Al   13  --   4.77074307E+01  1.08255213E+01  1.47016954E+00  8.78664263E-01
  15   15   15     Te   52  --   3.57608308E+02  5.19605416E+01  3.11114906E-01  7.24882146E+00
  16   16   16     Te   52  --   3.09069921E+02  5.16398205E+01 -2.88491558E-01  7.17697033E+00
  17   17   17     Te   52  --   2.78208135E+02  5.05700446E+01 -1.12074368E-01  6.28138242E+00
  18   18   18     Te   52  --   3.51475747E+02  1.35615634E+02  1.91603060E+00  7.23341819E+00
  19   19   19     Te   52  --   2.58524253E+02  5.26778945E+01  6.23659939E-01  6.90457307E+00
  20   20   20     Te   52  --   2.37645401E+02  5.10053834E+01  1.02901447E+00  6.48593674E+00
  21   21   21     Te   52  --   3.01364520E+02  5.33242455E+01 -6.70332161E-02  7.33563449E+00
  22   22   22     Te   52  --   3.26502703E+02  5.11648664E+01 -1.15978362E+00  6.70381940E+00
  23   23   23     Te   52  --   2.59407944E+02  5.19152687E+01 -9.96156124E-02  6.89279212E+00
  24   24   24     Te   52  --   2.88376881E+02  5.09767158E+01  5.10133182E-01  6.57803371E+00
  25   25   25     Te   52  --   3.59121246E+02  5.13486168E+01 -8.93819187E-01  6.71849512E+00
  26   26   26     Te   52  --   3.57010937E+02  5.17672881E+01  1.48781821E-02  7.33304566E+00
  27   27   27     Te   52  --   3.10508234E+02  5.19775174E+01  1.88228256E-01  7.22795656E+00
  28   28   28     Te   52  --   3.12111219E+02  5.16762104E+01  4.80461547E-01  7.18283848E+00
  29   29   29     Te   52  --   2.68721335E+02  5.64294532E+01 -1.16670317E+00  6.17224484E+00
  30   30   30     Te   52  --   3.47005117E+02  5.16885751E+01 -4.75095094E+00  7.23467040E+00
  31   31   31     Te   52  --   2.75736627E+02  5.11459716E+01 -1.23520855E-01  6.86621776E+00
  32   32   32     Te   52  --   2.32017146E+02  5.09383474E+01  1.04201254E+00  6.47139605E+00
  33   33   33     Te   52  --   3.21762719E+02  6.12973851E+01 -1.97540687E-01  7.31878587E+00
  34   34   34     Te   52  --   2.96502093E+02  5.15856345E+01  1.07484102E+00  6.44583995E+00
  35   35   35     Te   52  --   2.90576203E+02  5.16201480E+01  1.58859247E-01  6.87216718E+00
  36   36   36     Te   52  --   2.71201880E+02  5.07973358E+01 -6.64178068E-01  6.47565541E+00
  37   37   37     Te   52  --   3.72762714E+02  5.20140979E+01  4.43984650E-01  6.58127302E+00
  38   38   38     Te   52  --   3.79919703E+02  5.18267583E+01  1.92368704E-02  7.32704935E+00
  39   39   39     Ta   73  --   9.07070347E+01  7.01781640E+01  3.42307656E-01  1.14058190E+01
  40   40   40     Ta   73  --   1.06090363E+02  7.34463680E+01 -9.69072314E-01  1.15974317E+01
  41   41   41     Ta   73  --   1.06320084E+02  7.03056121E+01 -1.54253746E+00  1.16295482E+01
  42   42   42     Ta   73  --   1.01809400E+02  6.93744811E+01 -5.46005864E-01  1.15920304E+01
  43   43   43     Ta   73  --   1.05839062E+02  7.26241187E+01  6.32588757E-01  1.16032164E+01
  44   44   44     Ta   73  --   1.07043248E+02  7.35484982E+01  3.06962403E-01  1.16268055E+01
------------------------------------------------------------------------------------------------
  Sum                            8.98367638E+03  1.91187321E+03  1.08454190E-10  2.72000000E+02
```

critic2 took 26.4 s, reading the grids included, with 16 threads (AMD EPYC).

The basins hold 272.000 of the cell's 272 valence electrons, and fill 1331.24 of its 1331.24 Å³. An atom's charge is the valence count that the calculation gives it, less the electrons N in its basin. Its radius is that of a sphere of the basin's volume.

| Site | Atoms | Fractional position | Valence | N | Charge (e) | Volume (Å³) | Radius (Å) |
| --- | --- | --- | --- | --- | --- | --- | --- |
| Ta1 | 1 | 0.225 0.558 0.778 | 13 | 11.406 | +1.594 | 13.44 | 1.47 |
| Ta2 | 1 | 0.898 0.458 0.899 | 13 | 11.597 | +1.403 | 15.72 | 1.55 |
| Ta3 | 1 | 0.960 0.597 0.644 | 13 | 11.630 | +1.370 | 15.75 | 1.56 |
| Ta4 | 1 | 0.721 0.639 0.799 | 13 | 11.592 | +1.408 | 15.09 | 1.53 |
| Ta5 | 1 | 0.495 0.459 0.899 | 13 | 11.603 | +1.397 | 15.68 | 1.55 |
| Ta6 | 1 | 0.558 0.598 0.644 | 13 | 11.627 | +1.373 | 15.86 | 1.56 |
| Al1 | 1 | 0.248 0.240 0.692 | 3 | 1.062 | +1.938 | 8.72 | 1.28 |
| Al2 | 1 | 0.322 0.780 0.385 | 3 | 1.060 | +1.940 | 8.15 | 1.25 |
| Al3 | 1 | 0.612 0.222 0.171 | 3 | 0.888 | +2.112 | 7.18 | 1.20 |
| Al4 | 1 | 0.133 0.931 0.172 | 3 | 0.880 | +2.120 | 6.89 | 1.18 |
| Al5 | 1 | 0.574 0.084 0.340 | 3 | 0.874 | +2.126 | 6.69 | 1.17 |
| Al6 | 1 | 0.749 0.226 0.688 | 3 | 1.058 | +1.942 | 8.28 | 1.26 |
| Al7 | 1 | 0.828 0.798 0.373 | 3 | 1.113 | +1.887 | 9.00 | 1.29 |
| Al8 | 1 | 0.152 0.180 0.117 | 3 | 0.885 | +2.115 | 7.04 | 1.19 |
| Al9 | 1 | 0.602 0.935 0.168 | 3 | 0.884 | +2.116 | 7.08 | 1.19 |
| Al10 | 1 | 0.112 0.104 0.330 | 3 | 0.879 | +2.121 | 7.07 | 1.19 |
| Te1 | 1 | 0.895 0.316 0.086 | 6 | 7.249 | -1.249 | 52.99 | 2.33 |
| Te2 | 1 | 0.050 0.654 0.438 | 6 | 7.177 | -1.177 | 45.80 | 2.22 |
| Te3 | 1 | 0.688 0.873 0.822 | 6 | 6.281 | -0.281 | 41.23 | 2.14 |
| Te4 | 1 | 0.014 0.099 0.664 | 6 | 7.233 | -1.233 | 52.08 | 2.32 |
| Te5 | 1 | 0.208 0.317 0.857 | 6 | 6.905 | -0.905 | 38.31 | 2.09 |
| Te6 | 1 | 0.259 0.754 0.643 | 6 | 6.486 | -0.486 | 35.22 | 2.03 |
| Te7 | 1 | 0.307 0.990 0.442 | 6 | 7.336 | -1.336 | 44.66 | 2.20 |
| Te8 | 1 | 0.217 0.006 0.998 | 6 | 6.704 | -0.704 | 48.38 | 2.26 |
| Te9 | 1 | 0.270 0.455 0.605 | 6 | 6.893 | -0.893 | 38.44 | 2.09 |
| Te10 | 1 | 0.674 0.603 0.990 | 6 | 6.578 | -0.578 | 42.73 | 2.17 |
| Te11 | 1 | 0.532 0.316 0.340 | 6 | 6.718 | -0.718 | 53.22 | 2.33 |
| Te12 | 1 | 0.361 0.769 0.209 | 6 | 7.333 | -1.333 | 52.90 | 2.33 |
| Te13 | 1 | 0.393 0.339 0.085 | 6 | 7.228 | -1.228 | 46.01 | 2.22 |
| Te14 | 1 | 0.572 0.657 0.439 | 6 | 7.183 | -1.183 | 46.25 | 2.23 |
| Te15 | 1 | 0.196 0.776 0.836 | 6 | 6.172 | -0.172 | 39.82 | 2.12 |
| Te16 | 1 | 0.501 0.107 0.652 | 6 | 7.235 | -1.235 | 51.42 | 2.31 |
| Te17 | 1 | 0.706 0.273 0.858 | 6 | 6.866 | -0.866 | 40.86 | 2.14 |
| Te18 | 1 | 0.763 0.794 0.636 | 6 | 6.471 | -0.471 | 34.38 | 2.02 |
| Te19 | 1 | 0.825 0.015 0.430 | 6 | 7.319 | -1.319 | 47.68 | 2.25 |
| Te20 | 1 | 0.571 0.991 0.995 | 6 | 6.446 | -0.446 | 43.94 | 2.19 |
| Te21 | 1 | 0.776 0.423 0.581 | 6 | 6.872 | -0.872 | 43.06 | 2.17 |
| Te22 | 1 | 0.174 0.576 0.971 | 6 | 6.476 | -0.476 | 40.19 | 2.12 |
| Te23 | 1 | 0.176 0.324 0.359 | 6 | 6.581 | -0.581 | 55.24 | 2.36 |
| Te24 | 1 | 0.862 0.790 0.194 | 6 | 7.327 | -1.327 | 56.30 | 2.38 |
| N1 | 1 | 0.950 0.543 0.776 | 5 | 6.615 | -1.615 | 12.96 | 1.46 |
| N2 | 1 | 0.599 0.071 0.220 | 5 | 7.331 | -2.331 | 23.19 | 1.77 |
| N3 | 1 | 0.501 0.549 0.777 | 5 | 6.620 | -1.620 | 13.14 | 1.46 |
| N4 | 1 | 0.129 0.074 0.215 | 5 | 7.328 | -2.328 | 23.20 | 1.77 |

For an error bar the charges were found again in r²SCAN with lighter settings: 500 eV, a 2×2×1 mesh, a grid of 120×160×216 points and no rVV10.

```
* Integrated atomic properties
# Integrable properties 1 to 4
# Id   cp   ncp   Name  Z   mult     Volume            Pop             Lap          electrons
  1    1    1      N    7   --   8.74273571E+01  8.63317535E+00 -3.50288576E+00  6.61230901E+00
  2    2    2      N    7   --   1.56161955E+02  9.35455489E+00  1.65766609E-01  7.32490242E+00
  3    3    3      N    7   --   8.86024050E+01  8.66558380E+00 -2.07463716E+00  6.61760386E+00
  4    4    4      N    7   --   1.56354835E+02  9.34988600E+00 -6.26064719E-01  7.32189826E+00
  5    5    5      Al   13  --   5.87980093E+01  1.07720861E+01  1.02905388E-01  1.06176026E+00
  6    6    6      Al   13  --   5.49630159E+01  1.09739260E+01 -1.38834217E-01  1.05746477E+00
  7    7    7      Al   13  --   4.85387261E+01  1.06555610E+01 -2.30591765E-02  8.88332660E-01
  8    8    8      Al   13  --   4.64076981E+01  1.21661139E+01  9.64934828E-01  8.78318507E-01
  9    9    9      Al   13  --   4.51827667E+01  1.06674356E+01 -7.92109791E-02  8.73774871E-01
  10   10   10     Al   13  --   5.57489463E+01  1.11462563E+01  2.35140847E-01  1.05422669E+00
  11   11   11     Al   13  --   6.07142922E+01  1.08468576E+01 -3.70812629E-01  1.11087508E+00
  12   12   12     Al   13  --   4.75047039E+01  1.07731419E+01  9.31171951E-02  8.84308118E-01
  13   13   13     Al   13  --   4.78134926E+01  1.06605099E+01  1.19592034E-01  8.84050798E-01
  14   14   14     Al   13  --   4.78428632E+01  1.06432095E+01 -1.23703854E-01  8.80018476E-01
  15   15   15     Te   52  --   3.57363271E+02  5.07135671E+01  7.26340683E-02  7.24995345E+00
  16   16   16     Te   52  --   3.08882920E+02  5.12687204E+01  1.14241466E+00  7.17901040E+00
  17   17   17     Te   52  --   2.78410028E+02  5.00389488E+01  3.82885917E-01  6.28700957E+00
  18   18   18     Te   52  --   3.51382435E+02  5.14978931E+01 -6.80526244E-01  7.23634043E+00
  19   19   19     Te   52  --   2.58480047E+02  5.23293681E+01 -2.60355579E-01  6.90219013E+00
  20   20   20     Te   52  --   2.37553031E+02  5.19795749E+01  6.06735302E-01  6.48395855E+00
  21   21   21     Te   52  --   3.01361675E+02  5.10035955E+01  1.37428897E-01  7.33782049E+00
  22   22   22     Te   52  --   3.26810163E+02  5.14122807E+01  3.56068948E-01  6.70616584E+00
  23   23   23     Te   52  --   2.59339944E+02  5.07027557E+01 -5.41272582E-01  6.89236827E+00
  24   24   24     Te   52  --   2.88338699E+02  5.09651960E+01 -5.90843694E-01  6.57603303E+00
  25   25   25     Te   52  --   3.59180121E+02  5.05171461E+01 -1.54242352E-01  6.71560149E+00
  26   26   26     Te   52  --   3.57285786E+02  5.28649821E+01  1.39290666E-01  7.33500380E+00
  27   27   27     Te   52  --   3.10347473E+02  5.12064124E+01  8.68630257E-02  7.22842632E+00
  28   28   28     Te   52  --   3.11939571E+02  5.16814132E+01  1.27092503E-01  7.18301840E+00
  29   29   29     Te   52  --   2.68511183E+02  5.00820903E+01 -6.79947975E-01  6.16812899E+00
  30   30   30     Te   52  --   3.46966746E+02  5.58613394E+01 -3.63999030E-01  7.23795685E+00
  31   31   31     Te   52  --   2.75697487E+02  5.06313442E+01  2.45894449E-01  6.86201254E+00
  32   32   32     Te   52  --   2.31984853E+02  5.05544987E+01  6.40655895E-01  6.46928456E+00
  33   33   33     Te   52  --   3.21730703E+02  5.17397609E+01  1.22512855E-01  7.32028532E+00
  34   34   34     Te   52  --   2.96652508E+02  5.05022428E+01 -1.17737075E+00  6.44918600E+00
  35   35   35     Te   52  --   2.90436099E+02  5.07822747E+01  2.19327007E-01  6.86876073E+00
  36   36   36     Te   52  --   2.71136301E+02  5.33106232E+01  5.90358176E-01  6.47545749E+00
  37   37   37     Te   52  --   3.72817637E+02  5.11558388E+01 -5.01300344E-02  6.58160726E+00
  38   38   38     Te   52  --   3.80356181E+02  5.13143812E+01  7.59426562E-01  7.32922777E+00
  39   39   39     Ta   73  --   9.07690697E+01  7.63166302E+01  6.63924095E+00  1.14034340E+01
  40   40   40     Ta   73  --   1.06246899E+02  7.29729616E+01 -9.25461139E-01  1.16024570E+01
  41   41   41     Ta   73  --   1.06539144E+02  6.80793319E+01  7.38270593E-01  1.16361093E+01
  42   42   42     Ta   73  --   1.01848337E+02  6.68181302E+01 -3.65035023E-01  1.15921982E+01
  43   43   43     Ta   73  --   1.05975821E+02  6.65775650E+01  4.33488305E-01  1.16074194E+01
  44   44   44     Ta   73  --   1.07271182E+02  7.46435658E+01 -2.39365278E+00  1.16337309E+01
------------------------------------------------------------------------------------------------
  Sum                            8.98367638E+03  1.80483273E+03 -1.56621383E-11  2.72000000E+02
```

critic2 took 13.5 s, reading the grids included, with 16 threads (AMD EPYC).

Then they were found with those settings in the hybrid HSE06.

```
       N       E                     dE             d eps       ncg     rms          rms(c)
DAV:   1    -0.293558379341E+03   -0.29356E+03   -0.88862E+00  1384   0.102E+01    0.198E+02
DAV:   2    -0.293713544681E+03   -0.15517E+00   -0.16723E+00  2336   0.364E+00    0.263E+02
DAV:   3    -0.293695781562E+03    0.17763E-01   -0.11314E-01  2016   0.104E+00    0.228E+02
DAV:   4    -0.293695063214E+03    0.71835E-03   -0.37601E-02  1816   0.506E-01    0.181E+02
DAV:   5    -0.293697198219E+03   -0.21350E-02   -0.12262E-02  1936   0.311E-01    0.146E+02
DAV:   6    -0.293698974356E+03   -0.17761E-02   -0.39023E-03  1376   0.188E-01    0.115E+02
DAV:   7    -0.293700544783E+03   -0.15704E-02   -0.15844E-03   904   0.143E-01    0.906E+01
DAV:   8    -0.293701729142E+03   -0.11844E-02   -0.13617E-03   960   0.154E-01    0.722E+01
DAV:   9    -0.293702599372E+03   -0.87023E-03   -0.11860E-03   880   0.144E-01    0.574E+01
DAV:  10    -0.293703195527E+03   -0.59616E-03   -0.89622E-04   816   0.146E-01    0.449E+01
DAV:  11    -0.293703634917E+03   -0.43939E-03   -0.10715E-03   800   0.134E-01    0.372E+01
DAV:  12    -0.293703947878E+03   -0.31296E-03   -0.51103E-04   736   0.124E-01    0.289E+01
DAV:  13    -0.293704157862E+03   -0.20998E-03   -0.45318E-04   736   0.118E-01    0.230E+01
DAV:  14    -0.293704308549E+03   -0.15069E-03   -0.38908E-04   736   0.114E-01
   1 F= -.29370431E+03 E0= -.29370431E+03  d E =-.367266E-29
```

```
* Integrated atomic properties
# Integrable properties 1 to 4
# Id   cp   ncp   Name  Z   mult     Volume            Pop             Lap          electrons
  1    1    1      N    7   --   8.76900824E+01  8.65902921E+00 -3.56512848E+00  6.63787538E+00
  2    2    2      N    7   --   1.55697984E+02  9.34701117E+00  1.68175602E-01  7.31804448E+00
  3    3    3      N    7   --   8.88216016E+01  8.69091202E+00 -2.14581085E+00  6.64264540E+00
  4    4    4      N    7   --   1.55841686E+02  9.34026755E+00 -6.26239940E-01  7.31369007E+00
  5    5    5      Al   13  --   6.00695150E+01  1.07975717E+01  1.06328442E-01  1.08679695E+00
  6    6    6      Al   13  --   5.61298550E+01  1.09994818E+01 -1.60070902E-01  1.08253571E+00
  7    7    7      Al   13  --   4.93770903E+01  1.06744516E+01 -2.00592140E-02  9.06734969E-01
  8    8    8      Al   13  --   4.72499542E+01  1.21856631E+01  9.73113655E-01  8.97346037E-01
  9    9    9      Al   13  --   4.60546226E+01  1.06879511E+01 -7.10131762E-02  8.93790528E-01
  10   10   10     Al   13  --   5.70086302E+01  1.11727285E+01  2.50269714E-01  1.08023645E+00
  11   11   11     Al   13  --   6.16089764E+01  1.08672919E+01 -3.78679545E-01  1.13098847E+00
  12   12   12     Al   13  --   4.83540162E+01  1.07928647E+01  7.63907218E-02  9.03487256E-01
  13   13   13     Al   13  --   4.86279888E+01  1.06786226E+01  1.26652280E-01  9.01785074E-01
  14   14   14     Al   13  --   4.87132427E+01  1.06625977E+01 -1.12283022E-01  8.98881197E-01
  15   15   15     Te   52  --   3.56714851E+02  5.07047033E+01  4.95819736E-02  7.24129334E+00
  16   16   16     Te   52  --   3.08062957E+02  5.12568903E+01  1.01187727E+00  7.16723706E+00
  17   17   17     Te   52  --   2.77939173E+02  5.00305493E+01  4.95884219E-01  6.27884634E+00
  18   18   18     Te   52  --   3.51296465E+02  5.14926090E+01 -6.24238920E-01  7.23106534E+00
  19   19   19     Te   52  --   2.57190518E+02  5.23121088E+01 -2.47641497E-01  6.88512452E+00
  20   20   20     Te   52  --   2.37083708E+02  5.19758100E+01  6.46286372E-01  6.48000740E+00
  21   21   21     Te   52  --   3.00583071E+02  5.09868420E+01  1.02688494E-01  7.32079737E+00
  22   22   22     Te   52  --   3.26431112E+02  5.13978130E+01  3.70198157E-01  6.69254322E+00
  23   23   23     Te   52  --   2.58153801E+02  5.06854048E+01 -5.23830122E-01  6.87511113E+00
  24   24   24     Te   52  --   2.87117788E+02  5.09519428E+01 -5.67721409E-01  6.56301916E+00
  25   25   25     Te   52  --   3.59329920E+02  5.05129189E+01 -1.19099808E-01  6.71175029E+00
  26   26   26     Te   52  --   3.56794897E+02  5.28483737E+01  1.21325276E-01  7.31916773E+00
  27   27   27     Te   52  --   3.09492103E+02  5.11941477E+01  6.15103879E-02  7.21614526E+00
  28   28   28     Te   52  --   3.11108666E+02  5.16694880E+01  1.51998576E-01  7.17115048E+00
  29   29   29     Te   52  --   2.67235360E+02  5.00639299E+01 -6.27152825E-01  6.15023833E+00
  30   30   30     Te   52  --   3.46933890E+02  5.58567650E+01 -3.46591283E-01  7.23323660E+00
  31   31   31     Te   52  --   2.74794651E+02  5.06244595E+01  2.58624436E-01  6.85529119E+00
  32   32   32     Te   52  --   2.31343123E+02  5.05481020E+01  6.91956819E-01  6.46282871E+00
  33   33   33     Te   52  --   3.20959098E+02  5.17245810E+01  9.50673570E-02  7.30489973E+00
  34   34   34     Te   52  --   2.96805028E+02  5.05029743E+01 -1.21176849E+00  6.45043266E+00
  35   35   35     Te   52  --   2.89580701E+02  5.07753483E+01  2.43087063E-01  6.86192919E+00
  36   36   36     Te   52  --   2.70652138E+02  5.33073358E+01  6.48788832E-01  6.47242391E+00
  37   37   37     Te   52  --   3.72487930E+02  5.11451272E+01 -8.98470935E-02  6.57138384E+00
  38   38   38     Te   52  --   3.79990919E+02  5.12990466E+01  7.46255099E-01  7.31488766E+00
  39   39   39     Ta   73  --   9.13291933E+01  7.63076438E+01  6.37043440E+00  1.13943007E+01
  40   40   40     Ta   73  --   1.07420132E+02  7.29753379E+01 -8.89803591E-01  1.16043749E+01
  41   41   41     Ta   73  --   1.07720636E+02  6.80828569E+01  8.09796345E-01  1.16392366E+01
  42   42   42     Ta   73  --   1.02230468E+02  6.68142673E+01 -5.02661390E-01  1.15876986E+01
  43   43   43     Ta   73  --   1.07168734E+02  6.65808941E+01  5.59619149E-01  1.16105742E+01
  44   44   44     Ta   73  --   1.08480105E+02  7.46485749E+01 -2.30626908E+00  1.16381668E+01
------------------------------------------------------------------------------------------------
  Sum                            8.98367638E+03  1.80483329E+03 -1.31836764E-11  2.72000000E+02
```

The error bar is the root of the sum of the squares of the two changes in each element's mean. It covers the settings and the choice between these two functionals, and not the choice of how to divide space.

| Element | First run (e) | Lighter settings (e) | HSE06 (e) | ± |
| --- | --- | --- | --- | --- |
| Ta | +1.424 | +1.421 | +1.421 | 0.003 |
| Al | +2.042 | +2.043 | +2.022 | 0.021 |
| Te | -0.878 | -0.878 | -0.868 | 0.010 |
| N | -1.973 | -1.969 | -1.978 | 0.010 |

Hirshfeld's rule divides space otherwise. It shares the density at each point among the atoms in proportion to their free, neutral densities, and usually gives smaller charges. Here it was applied to the smooth valence density of the first run.

```
* Integrated atomic properties
# Integrable properties 1 to 4
# Id   cp   ncp   Name  Z   mult     Volume            Pop             Lap          electrons
  1    1    1      N    7   --   5.15235277E+01  7.32193503E+00 -1.79740977E+00  5.29509546E+00
  2    2    2      N    7   --   6.64307696E+01  7.49059625E+00 -2.32512954E+00  5.42688572E+00
  3    3    3      N    7   --   5.16877557E+01  7.32656017E+00 -1.80791522E+00  5.29388841E+00
  4    4    4      N    7   --   6.64753916E+01  7.51344498E+00 -2.32987080E+00  5.42755705E+00
  5    5    5      Al   13  --   1.75803021E+02  1.29932188E+01  1.49803936E+00  2.82913216E+00
  6    6    6      Al   13  --   1.59975860E+02  1.27208782E+01  1.41929296E+00  2.82936910E+00
  7    7    7      Al   13  --   1.68034191E+02  1.27488757E+01  1.80974374E+00  2.76601416E+00
  8    8    8      Al   13  --   1.57746385E+02  1.28934645E+01  1.77788063E+00  2.77577119E+00
  9    9    9      Al   13  --   1.52352783E+02  1.28971415E+01  1.77812157E+00  2.78551779E+00
  10   10   10     Al   13  --   1.67270313E+02  1.28745401E+01  1.51661324E+00  2.82943329E+00
  11   11   11     Al   13  --   1.66797388E+02  1.28160164E+01  1.36957108E+00  2.81208133E+00
  12   12   12     Al   13  --   1.61359298E+02  1.27756873E+01  1.82871034E+00  2.76936937E+00
  13   13   13     Al   13  --   1.60834569E+02  1.27046845E+01  1.81418671E+00  2.76799927E+00
  14   14   14     Al   13  --   1.61966294E+02  1.27405303E+01  1.81783956E+00  2.76706611E+00
  15   15   15     Te   52  --   2.71329850E+02  5.08422424E+01 -9.11785958E-01  6.16595540E+00
  16   16   16     Te   52  --   2.47774928E+02  5.05601689E+01 -8.36370958E-01  6.13277526E+00
  17   17   17     Te   52  --   2.60816321E+02  5.03256049E+01 -1.78177401E-01  6.05666784E+00
  18   18   18     Te   52  --   2.76583691E+02  1.34562917E+02 -8.71223668E-01  6.21091565E+00
  19   19   19     Te   52  --   2.16194574E+02  5.17905835E+01 -6.64527841E-01  6.06496596E+00
  20   20   20     Te   52  --   2.17578882E+02  5.04931982E+01 -3.65251794E-01  6.01049649E+00
  21   21   21     Te   52  --   2.35430002E+02  5.20342617E+01 -9.78263112E-01  6.08470708E+00
  22   22   22     Te   52  --   2.81485924E+02  5.04211063E+01 -5.95227094E-01  5.98210938E+00
  23   23   23     Te   52  --   2.18032225E+02  5.10349127E+01 -6.45728968E-01  6.05868930E+00
  24   24   24     Te   52  --   2.63796847E+02  5.04188951E+01 -3.04494951E-01  6.06951995E+00
  25   25   25     Te   52  --   3.11393432E+02  5.06014243E+01 -5.82829085E-01  5.99316368E+00
  26   26   26     Te   52  --   2.85339041E+02  5.04853810E+01 -9.79162747E-01  6.08909401E+00
  27   27   27     Te   52  --   2.46756321E+02  5.08679571E+01 -8.70610562E-01  6.15623056E+00
  28   28   28     Te   52  --   2.49012655E+02  5.05948026E+01 -8.43190087E-01  6.13680095E+00
  29   29   29     Te   52  --   2.60239926E+02  5.62368815E+01 -1.44877359E-01  6.00103452E+00
  30   30   30     Te   52  --   2.71969667E+02  5.06321826E+01 -7.93814416E-01  6.20867195E+00
  31   31   31     Te   52  --   2.32313883E+02  5.03216967E+01 -6.09076267E-01  6.09035800E+00
  32   32   32     Te   52  --   2.13639356E+02  5.04293160E+01 -2.90203600E-01  6.01080497E+00
  33   33   33     Te   52  --   2.45675337E+02  6.00237889E+01 -1.00312822E+00  6.08202383E+00
  34   34   34     Te   52  --   2.63977185E+02  5.10967238E+01 -4.44585828E-01  5.97165094E+00
  35   35   35     Te   52  --   2.44679861E+02  5.07897132E+01 -6.25021058E-01  6.08787644E+00
  36   36   36     Te   52  --   2.51144784E+02  5.02966022E+01 -3.36501131E-01  6.00964876E+00
  37   37   37     Te   52  --   3.25468617E+02  5.14824955E+01 -4.57421549E-01  6.06456912E+00
  38   38   38     Te   52  --   2.96282794E+02  5.05531464E+01 -9.85542051E-01  6.08981799E+00
  39   39   39     Ta   73  --   1.37936416E+02  7.15892027E+01  1.33763829E+00  1.27544148E+01
  40   40   40     Ta   73  --   1.61461411E+02  7.47115061E+01  1.09498864E+00  1.28028300E+01
  41   41   41     Ta   73  --   1.57580025E+02  7.15528178E+01  1.08705213E+00  1.28174029E+01
  42   42   42     Ta   73  --   1.53035020E+02  7.06286791E+01  1.25273198E+00  1.28064327E+01
  43   43   43     Ta   73  --   1.59704541E+02  7.38848466E+01  1.09561571E+00  1.28029061E+01
  44   44   44     Ta   73  --   1.58785318E+02  7.47925776E+01  1.07931510E+00  1.28122853E+01
------------------------------------------------------------------------------------------------
  Sum                            8.98367638E+03  1.91187321E+03  1.82471749E-09  2.72000000E+02
```

critic2 took 27.1 s, reading the grids included, with 16 threads (AMD EPYC).

| Element | Valence | Mean N | Hirshfeld charge (e) | Bader charge (e) |
| --- | --- | --- | --- | --- |
| Ta | 13 | 12.799 | +0.201 | +1.424 |
| Al | 3 | 2.793 | +0.207 | +2.042 |
| Te | 6 | 6.076 | -0.076 | -0.878 |
| N | 5 | 5.361 | -0.361 | -1.973 |

The nominal charges are oxidation states that were assumed with the composition, and not calculated, so they need not be this structure's. Against them the mean Bader charges are Ta +1.42 for +5 (28%), Al +2.04 for +3 (68%), Te -0.88 for -2 (44%) and N -1.97 for -3 (66%).

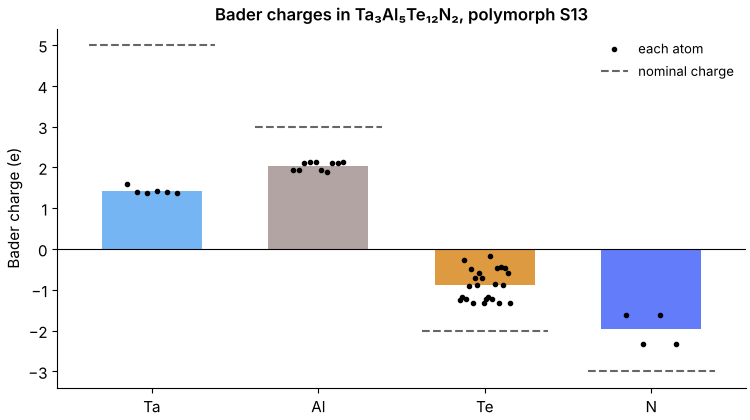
The Bader charge of each atom (dots) and each element's mean (bars), with the assumed nominal charges (dashed).

Neighbours are pairs with no third atom in the sphere that they span, and within 1.2 times either atom's nearest distance, with each distance scaled by the two covalent radii. A contact with under a fifth of the density of the densest one between the same elements is left out, as is one whose line dips twice. Along each pair's straight line the density of all electrons was interpolated, and its least value found. That lies close to the bond critical point of an unbent bond. It is low where closed shells touch, and higher where electrons are shared. Its place divides the distance into two radii.

| Pair | Distance (Å) | In the cell | Least density (e/Å³) | First radius (Å) | Second radius (Å) |
| --- | --- | --- | --- | --- | --- |
| Ta2–N1 | 2.008 | 1 | 0.889 | 1.06 | 0.94 |
| Ta3–N1 | 2.010 | 1 | 0.882 | 1.07 | 0.94 |
| Ta6–N3 | 2.012 | 1 | 0.880 | 1.07 | 0.95 |
| Ta5–N3 | 2.021 | 1 | 0.863 | 1.07 | 0.95 |
| Ta4–N3 | 2.104 | 1 | 0.690 | 1.09 | 1.01 |
| Ta4–N1 | 2.113 | 1 | 0.681 | 1.10 | 1.01 |
| Ta1–N3 | 2.177 | 1 | 0.593 | 1.13 | 1.04 |
| Ta1–N1 | 2.183 | 1 | 0.588 | 1.14 | 1.05 |
| Al9–N2 | 1.782 | 1 | 0.712 | 0.75 | 1.03 |
| Al10–N4 | 1.787 | 1 | 0.705 | 0.75 | 1.04 |
| Al4–N4 | 1.792 | 1 | 0.698 | 0.75 | 1.04 |
| Al5–N2 | 1.800 | 1 | 0.684 | 0.76 | 1.04 |
| Al3–N2 | 1.806 | 1 | 0.669 | 0.76 | 1.05 |
| Al8–N4 | 1.808 | 1 | 0.669 | 0.76 | 1.05 |
| Te11–Te23 | 2.791 | 1 | 0.431 | 1.42 | 1.37 |
| Te20–Te8 | 2.802 | 1 | 0.425 | 1.40 | 1.40 |
| Te15–Te6 | 2.910 | 1 | 0.342 | 1.43 | 1.48 |
| Te15–Te22 | 2.910 | 1 | 0.342 | 1.43 | 1.48 |
| Te20–Te3 | 3.055 | 1 | 0.268 | 1.59 | 1.47 |
| Ta1–Te15 | 2.695 | 1 | 0.527 | 1.29 | 1.40 |
| Ta4–Te3 | 2.713 | 1 | 0.478 | 1.28 | 1.44 |
| Ta3–Te18 | 2.727 | 1 | 0.430 | 1.28 | 1.45 |
| Ta2–Te10 | 2.730 | 1 | 0.434 | 1.28 | 1.45 |
| Ta5–Te10 | 2.730 | 1 | 0.436 | 1.28 | 1.45 |
| Ta6–Te18 | 2.742 | 1 | 0.421 | 1.29 | 1.45 |
| Ta2–Te17 | 2.743 | 1 | 0.439 | 1.29 | 1.45 |
| Ta5–Te17 | 2.743 | 1 | 0.440 | 1.29 | 1.45 |
| Ta3–Te21 | 2.765 | 1 | 0.427 | 1.30 | 1.47 |
| Ta6–Te21 | 2.778 | 1 | 0.416 | 1.28 | 1.50 |
| Ta4–Te10 | 2.837 | 1 | 0.361 | 1.33 | 1.50 |
| Ta1–Te6 | 2.876 | 1 | 0.352 | 1.35 | 1.52 |
| Ta4–Te18 | 2.880 | 1 | 0.319 | 1.32 | 1.56 |
| Ta1–Te5 | 2.884 | 1 | 0.351 | 1.33 | 1.56 |
| Ta1–Te22 | 2.903 | 1 | 0.336 | 1.34 | 1.57 |
| Ta1–Te9 | 2.929 | 1 | 0.325 | 1.35 | 1.58 |
| Ta2–Te22 | 2.943 | 1 | 0.318 | 1.35 | 1.59 |
| Ta6–Te6 | 2.945 | 1 | 0.317 | 1.35 | 1.59 |
| Ta3–Te9 | 2.950 | 1 | 0.303 | 1.36 | 1.59 |
| Ta2–Te5 | 2.952 | 1 | 0.299 | 1.36 | 1.59 |
| Ta5–Te5 | 2.953 | 1 | 0.299 | 1.36 | 1.59 |
| Ta6–Te9 | 2.957 | 1 | 0.299 | 1.36 | 1.60 |
| Ta3–Te6 | 2.958 | 1 | 0.310 | 1.33 | 1.63 |
| Ta5–Te22 | 2.978 | 1 | 0.300 | 1.34 | 1.64 |
| Ta5–Te13 | 3.024 | 1 | 0.259 | 1.36 | 1.66 |
| Ta6–Te14 | 3.096 | 1 | 0.231 | 1.39 | 1.70 |
| Ta3–Te2 | 3.099 | 1 | 0.229 | 1.39 | 1.70 |
| Ta2–Te1 | 3.125 | 1 | 0.215 | 1.38 | 1.75 |
| Al6–Te16 | 2.535 | 1 | 0.394 | 0.89 | 1.65 |
| Al6–Te4 | 2.535 | 1 | 0.393 | 0.89 | 1.65 |
| Al1–Te16 | 2.543 | 1 | 0.384 | 0.89 | 1.65 |
| Al1–Te4 | 2.546 | 1 | 0.383 | 0.89 | 1.65 |
| Al2–Te2 | 2.584 | 1 | 0.366 | 0.88 | 1.71 |
| Al2–Te14 | 2.589 | 1 | 0.364 | 0.88 | 1.71 |
| Al3–Te13 | 2.593 | 1 | 0.357 | 0.88 | 1.71 |
| Al8–Te13 | 2.601 | 1 | 0.355 | 0.88 | 1.72 |
| Al2–Te7 | 2.606 | 1 | 0.355 | 0.89 | 1.72 |
| Al3–Te1 | 2.608 | 1 | 0.346 | 0.89 | 1.72 |
| Al7–Te2 | 2.613 | 1 | 0.354 | 0.89 | 1.72 |
| Al8–Te1 | 2.615 | 1 | 0.343 | 0.89 | 1.73 |
| Al7–Te14 | 2.616 | 1 | 0.351 | 0.89 | 1.73 |
| Al5–Te7 | 2.617 | 1 | 0.343 | 0.89 | 1.73 |
| Al10–Te23 | 2.625 | 1 | 0.353 | 0.89 | 1.73 |
| Al5–Te19 | 2.626 | 1 | 0.339 | 0.89 | 1.73 |
| Al6–Te17 | 2.636 | 1 | 0.317 | 0.92 | 1.71 |
| Al2–Te12 | 2.638 | 1 | 0.333 | 0.90 | 1.74 |
| Al6–Te21 | 2.638 | 1 | 0.320 | 0.90 | 1.74 |
| Al4–Te12 | 2.641 | 1 | 0.334 | 0.90 | 1.74 |
| Al4–Te24 | 2.645 | 1 | 0.331 | 0.90 | 1.75 |
| Al1–Te9 | 2.659 | 1 | 0.324 | 0.90 | 1.75 |
| Al9–Te12 | 2.659 | 1 | 0.323 | 0.90 | 1.75 |
| Al5–Te11 | 2.660 | 1 | 0.320 | 0.90 | 1.76 |
| Al9–Te20 | 2.662 | 1 | 0.321 | 0.91 | 1.76 |
| Al7–Te19 | 2.671 | 1 | 0.328 | 0.91 | 1.76 |
| Al9–Te24 | 2.672 | 1 | 0.316 | 0.91 | 1.76 |
| Al1–Te5 | 2.673 | 1 | 0.316 | 0.91 | 1.76 |
| Al4–Te8 | 2.679 | 1 | 0.306 | 0.91 | 1.77 |
| Al10–Te7 | 2.680 | 1 | 0.308 | 0.91 | 1.77 |
| Al7–Te24 | 2.686 | 1 | 0.315 | 0.91 | 1.77 |
| Al10–Te19 | 2.700 | 1 | 0.298 | 0.92 | 1.78 |
| Al8–Te8 | 2.780 | 1 | 0.262 | 0.95 | 1.83 |
| Al3–Te11 | 2.831 | 1 | 0.249 | 0.96 | 1.87 |
| Ta3–Ta4 | 2.873 | 1 | 0.363 | 1.44 | 1.44 |
| Ta4–Ta6 | 2.882 | 1 | 0.358 | 1.44 | 1.44 |
| Ta2–Ta4 | 2.901 | 1 | 0.345 | 1.45 | 1.45 |
| Ta4–Ta5 | 2.901 | 1 | 0.344 | 1.45 | 1.45 |
| Ta2–Ta5 | 3.182 | 1 | 0.278 | 1.59 | 1.59 |
| Ta3–Ta6 | 3.182 | 1 | 0.280 | 1.59 | 1.59 |

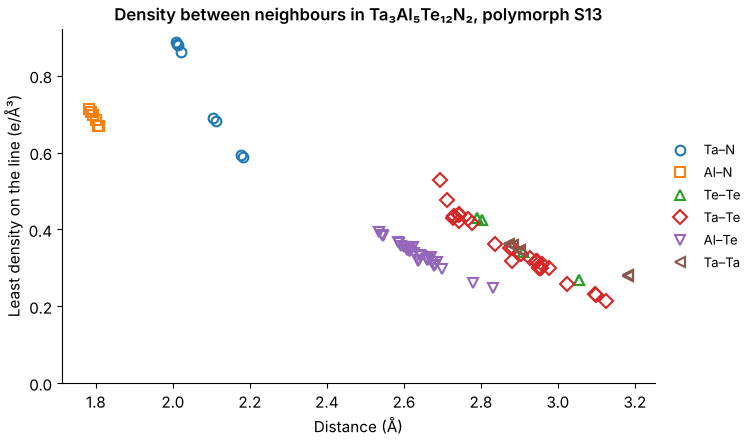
The least electron density on the straight line between each pair of neighbours, against their distance.

This is the density in e/Å³ along the densest contact of each pair of elements, against the share of the way from the first atom to the second.

| Share | Ta–N, 2.01 Å | Al–N, 1.78 Å | Te–Te, 2.79 Å | Ta–Te, 2.69 Å | Al–Te, 2.53 Å | Ta–Ta, 2.87 Å |
| --- | --- | --- | --- | --- | --- | --- |
| 0.15 | 91 | 26.2 | 22.3 | 25.5 | 8.54 | 19.6 |
| 0.20 | 26.2 | 11 | 7.68 | 8.67 | 2.31 | 6.92 |
| 0.25 | 11 | 4.38 | 2.55 | 3.89 | 0.771 | 2.93 |
| 0.30 | 5.72 | 1.86 | 1.12 | 1.84 | 0.438 | 1.31 |
| 0.35 | 3.12 | 0.975 | 0.692 | 0.982 | 0.394 | 0.683 |
| 0.40 | 1.78 | 0.729 | 0.527 | 0.652 | 0.416 | 0.458 |
| 0.45 | 1.15 | 0.735 | 0.454 | 0.542 | 0.459 | 0.38 |
| 0.50 | 0.913 | 0.859 | 0.431 | 0.531 | 0.516 | 0.363 |
| 0.55 | 0.906 | 1.07 | 0.446 | 0.576 | 0.599 | 0.382 |
| 0.60 | 1.06 | 1.38 | 0.51 | 0.674 | 0.733 | 0.462 |
| 0.65 | 1.38 | 1.77 | 0.667 | 0.869 | 1 | 0.693 |
| 0.70 | 1.84 | 2.29 | 1.09 | 1.38 | 1.75 | 1.32 |
| 0.75 | 2.48 | 2.91 | 2.53 | 3.07 | 4.16 | 2.95 |
| 0.80 | 3.25 | 3.62 | 7.68 | 9.01 | 11.7 | 6.93 |
| 0.85 | 4.35 | 5.18 | 22.3 | 24.5 | 28 | 19.5 |

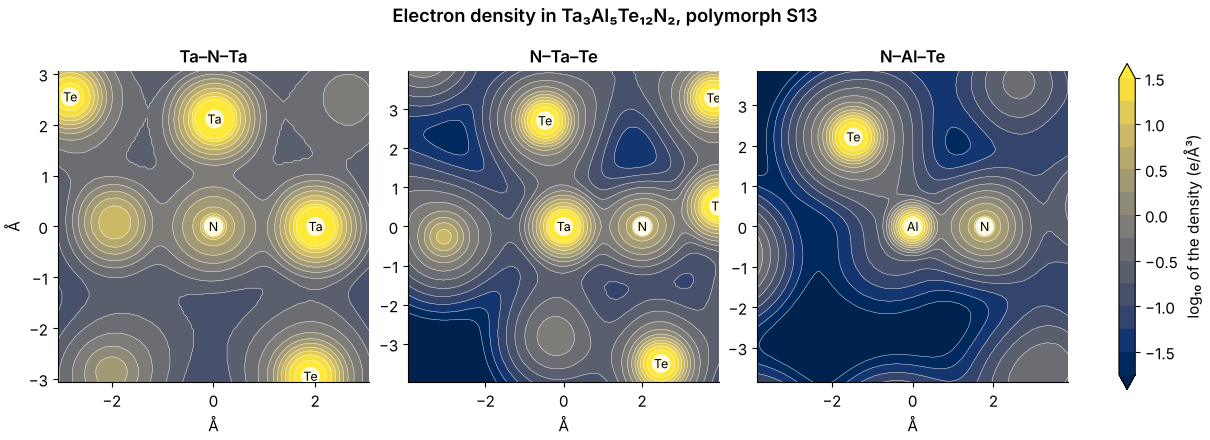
The density of all electrons in planes through Ta–N–Ta, N–Ta–Te and N–Al–Te, with contours a quarter of a decade apart. Atoms within 0.35 Å of a plane are labelled.

The electron localisation function, ELF, is near 1 where electrons pair, 0.5 in a uniform gas, and near 0 between closed shells. It was found from the smooth valence orbitals on a grid of 48×70×90 points, so it is only qualitative near a nucleus, and means nothing inside the cores. These are its values along the same lines.

| Share | Ta–N | Al–N | Te–Te | Ta–Te | Al–Te | Ta–Ta |
| --- | --- | --- | --- | --- | --- | --- |
| 0.25 | 0.84 | 0.30 | 0.68 | 0.78 | 0.73 | 0.71 |
| 0.30 | 0.80 | 0.51 | 0.73 | 0.60 | 0.85 | 0.46 |
| 0.35 | 0.67 | 0.68 | 0.76 | 0.43 | 0.89 | 0.27 |
| 0.40 | 0.44 | 0.78 | 0.78 | 0.40 | 0.91 | 0.26 |
| 0.45 | 0.27 | 0.83 | 0.78 | 0.53 | 0.91 | 0.34 |
| 0.50 | 0.25 | 0.86 | 0.76 | 0.69 | 0.90 | 0.40 |
| 0.55 | 0.40 | 0.88 | 0.75 | 0.80 | 0.89 | 0.35 |
| 0.60 | 0.64 | 0.89 | 0.73 | 0.83 | 0.87 | 0.27 |
| 0.65 | 0.79 | 0.88 | 0.70 | 0.82 | 0.84 | 0.28 |
| 0.70 | 0.83 | 0.84 | 0.66 | 0.80 | 0.79 | 0.47 |
| 0.75 | 0.81 | 0.78 | 0.61 | 0.75 | 0.72 | 0.71 |

| Pair | Mean ELF where the density is least |
| --- | --- |
| Ta–N | 0.29 |
| Al–N | 0.80 |
| Te–Te | 0.61 |
| Ta–Te | 0.40 |
| Al–Te | 0.88 |
| Ta–Ta | 0.44 |

Only the outer shell of Al counts in this ELF, which raises it beside that element even where a bond is ionic. A high value there doesn't show covalent bonding.

Its maxima above 0.6 that lie over 0.45 Å from every nucleus mark bonding pairs, lone pairs, or the closed outer shell of an anion or a cation. One this close to a heavy atom can lie inside its core. In a void with almost no density the function is unreliable. Those over 0.5 Å beyond the nearest atom's covalent radius aren't listed. This is the highest beside each site.

| Nearest site | ELF | Fractional position | Distance (Å) | Next nearest | Its distance (Å) |
| --- | --- | --- | --- | --- | --- |
| Te23 | 0.95 | 0.146 0.329 0.433 | 1.11 | Al10 | 3.12 |
| Te20 | 0.94 | 0.604 0.071 0.978 | 0.96 | Te17 | 2.84 |
| Te15 | 0.94 | 0.062 0.800 0.844 | 1.08 | Te3 | 3.12 |
| Te11 | 0.94 | 0.562 0.357 0.400 | 1.10 | Te23 | 3.22 |
| Te24 | 0.94 | 0.875 0.700 0.178 | 1.07 | Al7 | 3.21 |
| Te8 | 0.94 | 0.208 0.029 0.933 | 0.99 | Te20 | 3.15 |
| Te13 | 0.94 | 0.354 0.414 0.122 | 1.07 | Al3 | 3.09 |
| Te3 | 0.94 | 0.792 0.929 0.822 | 1.03 | Te20 | 3.07 |
| Te19 | 0.94 | 0.812 0.014 0.500 | 1.05 | Te18 | 3.09 |
| Te14 | 0.94 | 0.583 0.586 0.400 | 1.03 | Al2 | 3.03 |
| Te21 | 0.93 | 0.792 0.400 0.511 | 1.09 | Al6 | 3.16 |
| Te12 | 0.93 | 0.375 0.686 0.178 | 1.09 | Al9 | 3.34 |
| Te2 | 0.93 | 0.062 0.571 0.400 | 1.14 | Te23 | 3.03 |
| Te10 | 0.93 | 0.667 0.671 0.033 | 1.05 | Te24 | 3.40 |
| Te7 | 0.93 | 0.292 0.000 0.511 | 1.04 | Te16 | 3.16 |
| Te1 | 0.93 | 0.917 0.386 0.133 | 1.14 | Al8 | 2.99 |
| Te18 | 0.92 | 0.729 0.871 0.611 | 0.97 | Te19 | 3.07 |
| Te22 | 0.92 | 0.167 0.614 0.033 | 1.06 | Te15 | 3.34 |
| Te9 | 0.92 | 0.292 0.457 0.533 | 1.06 | Al1 | 3.26 |
| Te17 | 0.92 | 0.708 0.200 0.900 | 1.00 | Te20 | 2.81 |
| Al10 | 0.92 | 0.125 0.200 0.344 | 1.13 | Te23 | 1.51 |
| Te4 | 0.92 | 0.042 0.071 0.600 | 1.03 | Al1 | 3.05 |
| Te6 | 0.92 | 0.271 0.843 0.633 | 1.01 | Te15 | 3.06 |
| Te16 | 0.92 | 0.479 0.029 0.689 | 1.01 | Al1 | 3.01 |
| Te5 | 0.92 | 0.188 0.257 0.911 | 1.01 | Te8 | 3.05 |
| Al5 | 0.92 | 0.688 0.057 0.378 | 1.15 | Te19 | 1.47 |
| Al4 | 0.92 | 0.000 0.871 0.178 | 1.24 | Te24 | 1.41 |
| Al8 | 0.92 | 0.250 0.243 0.100 | 1.05 | Te13 | 1.56 |
| Al9 | 0.92 | 0.729 0.871 0.178 | 1.25 | Te24 | 1.43 |
| Al1 | 0.92 | 0.250 0.343 0.644 | 1.31 | Te9 | 1.36 |
| Al2 | 0.92 | 0.438 0.729 0.411 | 1.18 | Te14 | 1.42 |
| Al3 | 0.91 | 0.521 0.271 0.133 | 1.10 | Te13 | 1.49 |
| Al7 | 0.91 | 0.938 0.743 0.400 | 1.16 | Te2 | 1.47 |
| Al6 | 0.91 | 0.646 0.171 0.678 | 1.06 | Te16 | 1.48 |
| N2 | 0.89 | 0.604 0.014 0.200 | 0.73 | Al9 | 1.06 |
| N4 | 0.88 | 0.104 0.086 0.267 | 0.80 | Al10 | 1.00 |
| Ta4 | 0.86 | 0.729 0.600 0.789 | 0.49 | N1 | 1.85 |
| Ta6 | 0.86 | 0.583 0.614 0.611 | 0.53 | N3 | 2.54 |
| Ta1 | 0.86 | 0.167 0.557 0.789 | 0.47 | N1 | 1.76 |
| Ta3 | 0.86 | 0.958 0.614 0.611 | 0.52 | N1 | 2.53 |
| Ta5 | 0.86 | 0.479 0.500 0.900 | 0.48 | N3 | 1.88 |
| Ta2 | 0.85 | 0.917 0.500 0.900 | 0.51 | N1 | 1.88 |
| N1 | 0.84 | 0.958 0.529 0.733 | 0.67 | Ta3 | 1.49 |
| N3 | 0.84 | 0.500 0.500 0.800 | 0.63 | Ta5 | 1.51 |

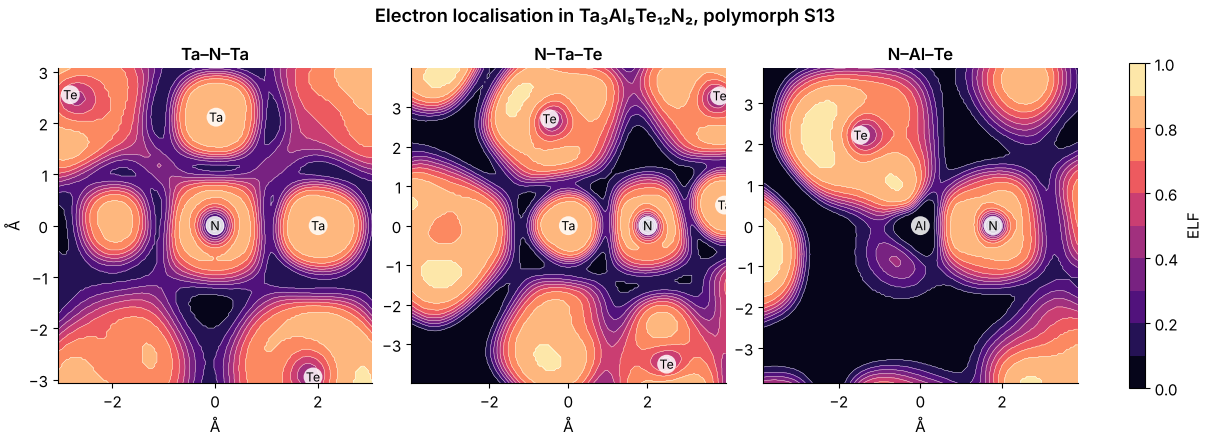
The electron localisation function of the valence electrons in planes through Ta–N–Ta, N–Ta–Te and N–Al–Te. Atoms within 0.35 Å of a plane are labelled, and values inside their cores mean nothing. Any specks or ragged edges where the density is low are numerical noise.

VASP averages an electron's electrostatic energy in the smooth density over a small sphere round each nucleus. Between atoms of one element, a lower energy tends to bind the core electrons more tightly. It isn't a core level, which also feels exchange and correlation, and the true shape of the atom's own shells inside its sphere. So calculated core levels can split by more or less. These are VASP's values in eV, with the atoms in order of atomic number.

```
 average (electrostatic) potential at core
       1-122.7456       2-120.6918       3-122.7882       4-120.6550       5 -78.9095
       6 -79.3080       7 -78.7877       8 -78.9451       9 -78.7796      10 -78.8998
      11 -79.4971      12 -78.8024      13 -78.9188      14 -78.7321      15 -94.0548
      16 -94.3441      17 -94.4663      18 -93.5614      19 -94.5775      20 -94.8365
      21 -94.4343      22 -95.0650      23 -94.6003      24 -94.4626      25 -94.8050
      26 -94.5776      27 -94.0390      28 -94.3594      29 -94.7183      30 -93.5606
      31 -94.3483      32 -94.8666      33 -94.5162      34 -95.0562      35 -94.4108
      36 -94.8311      37 -94.3751      38 -94.6479      39 -96.7512      40 -96.2868
      41 -96.2570      42 -95.9549      43 -96.2975      44 -96.3004
```

| Site | Energy at the core (eV) | Below the element's mean (eV) | Madelung potential of the Bader charges (V) | Of the nominal charges (V) |
| --- | --- | --- | --- | --- |
| Ta1 | -96.751 | +0.44 | -11.67 | -14.03 |
| Ta2 | -96.287 | -0.02 | -10.38 | -16.23 |
| Ta3 | -96.257 | -0.05 | -10.39 | -15.27 |
| Ta4 | -95.955 | -0.35 | -9.71 | -11.22 |
| Ta5 | -96.297 | -0.01 | -10.41 | -16.48 |
| Ta6 | -96.300 | -0.01 | -10.45 | -15.37 |
| Al1 | -78.909 | -0.05 | -15.09 | -19.80 |
| Al2 | -79.308 | +0.35 | -13.78 | -24.41 |
| Al3 | -78.788 | -0.17 | -17.04 | -31.19 |
| Al4 | -78.945 | -0.01 | -15.65 | -30.92 |
| Al5 | -78.780 | -0.18 | -16.06 | -30.14 |
| Al6 | -78.900 | -0.06 | -15.38 | -20.95 |
| Al7 | -79.497 | +0.54 | -12.72 | -23.17 |
| Al8 | -78.802 | -0.16 | -17.01 | -31.06 |
| Al9 | -78.919 | -0.04 | -16.12 | -32.03 |
| Al10 | -78.732 | -0.23 | -16.84 | -31.84 |
| Te1 | -94.055 | -0.42 | +11.26 | +16.93 |
| Te2 | -94.344 | -0.14 | +9.50 | +18.24 |
| Te3 | -94.466 | -0.01 | +0.25 | +8.41 |
| Te4 | -93.561 | -0.92 | +8.34 | +11.11 |
| Te5 | -94.578 | +0.10 | +9.45 | +32.17 |
| Te6 | -94.837 | +0.36 | +3.45 | +23.89 |
| Te7 | -94.434 | -0.05 | +13.14 | +14.19 |
| Te8 | -95.065 | +0.59 | +6.56 | +4.24 |
| Te9 | -94.600 | +0.12 | +8.05 | +31.27 |
| Te10 | -94.463 | -0.02 | +5.01 | +25.60 |
| Te11 | -94.805 | +0.33 | +5.25 | +4.50 |
| Te12 | -94.578 | +0.10 | +13.38 | +12.50 |
| Te13 | -94.039 | -0.44 | +10.96 | +16.51 |
| Te14 | -94.359 | -0.12 | +9.61 | +18.46 |
| Te15 | -94.718 | +0.24 | +0.26 | +13.58 |
| Te16 | -93.561 | -0.92 | +8.39 | +11.05 |
| Te17 | -94.348 | -0.13 | +8.91 | +29.84 |
| Te18 | -94.867 | +0.39 | +3.92 | +25.86 |
| Te19 | -94.516 | +0.04 | +13.01 | +14.25 |
| Te20 | -95.056 | +0.58 | +3.55 | +1.62 |
| Te21 | -94.411 | -0.07 | +7.53 | +29.22 |
| Te22 | -94.831 | +0.35 | +3.36 | +21.81 |
| Te23 | -94.375 | -0.10 | +2.90 | +2.57 |
| Te24 | -94.648 | +0.17 | +13.33 | +12.82 |
| N1 | -122.746 | +1.03 | +22.24 | +78.91 |
| N2 | -120.692 | -1.03 | +35.30 | +39.67 |
| N3 | -122.788 | +1.07 | +22.16 | +78.49 |
| N4 | -120.655 | -1.07 | +35.14 | +39.44 |

The Madelung potentials are Ewald sums over point charges at the other nuclei. A higher one binds electrons more tightly, but it leaves out the atom's own charge and the shapes of its neighbours, so it need not follow small shifts. Their energy, E = ½ Σ qV, is -9.50 eV per atom with the Bader charges and -31.59 with the nominal ones.

## Thermal expansion and heat capacity of polymorph S13

The phonons here are calculated in the learned interatomic potential that was used for the structure search.

A harmonic crystal doesn't expand. A real one does because its frequencies change with strain, so that straining it can lower the phonons' free energy at the cost of some elastic energy. Two routes are taken. The first expands to first order about the static structure, which gives every direction. The second finds the least of the free energy over several volumes, which also gives the bulk modulus against temperature, but it keeps the static shape of the cell at each volume. Neither includes the change of frequency that the phonons' own amplitudes bring.

### Polymorph S13

The structure (P1, 44 atoms) was taken from DFT and relaxed again in the learned potential, since phonons need a structure at rest in the forces that are used. Its volume went from 30.256 to 29.408 Å³ per atom, a change of −2.8%, and the furthest that an atom moved within the cell was 0.090 Å. The conventional cell is then a = 7.856, b = 11.229 and c = 14.851 Å, with α = 85.7°, β = 82.1° and γ = 89.4°.

The force constants come from moving each of the 44 atoms of the primitive cell by ±0.02 Å along three axes, in a supercell of 1540 atoms whose shortest repeat is 36.4 Å. On a mesh of 10×8×6 wave vectors, which avoids Γ, the frequencies reach 28.05 THz and average 5.92 THz. The lowest is 0.09 THz, so none is imaginary.

The mesh's modes are spread as follows, per atom of the crystal. Each mode is divided among the elements by their shares of its kinetic energy.

| Frequency (THz) | All | N | Al | Te | Ta |
| --- | --- | --- | --- | --- | --- |
| 0.00 to 0.94 | 0.1009 | 0.0008 | 0.0045 | 0.0802 | 0.0153 |
| 0.94 to 1.87 | 0.3660 | 0.0023 | 0.0193 | 0.3105 | 0.0340 |
| 1.87 to 2.81 | 0.4940 | 0.0048 | 0.0354 | 0.4006 | 0.0531 |
| 2.81 to 3.74 | 0.4214 | 0.0024 | 0.0169 | 0.3378 | 0.0643 |
| 3.74 to 4.68 | 0.2938 | 0.0010 | 0.0032 | 0.2445 | 0.0451 |
| 4.68 to 5.61 | 0.2330 | 0.0020 | 0.0018 | 0.1164 | 0.1128 |
| 5.61 to 6.55 | 0.1773 | 0.0162 | 0.0372 | 0.0571 | 0.0668 |
| 6.55 to 7.48 | 0.0955 | 0.0221 | 0.0367 | 0.0262 | 0.0104 |
| 7.48 to 8.42 | 0.1136 | 0.0087 | 0.0864 | 0.0182 | 0.0003 |
| 8.42 to 9.35 | 0.1398 | 0.0227 | 0.0992 | 0.0156 | 0.0022 |
| 9.35 to 10.29 | 0.1693 | 0.0239 | 0.1281 | 0.0154 | 0.0020 |
| 10.29 to 11.22 | 0.1591 | 0.0079 | 0.1384 | 0.0127 | 0.0001 |
| 11.22 to 12.16 | 0.0091 | 0.0002 | 0.0083 | 0.0006 | 0.0000 |
| 14.96 to 15.90 | 0.0273 | 0.0001 | 0.0269 | 0.0003 | 0.0000 |
| 15.90 to 16.83 | 0.0182 | 0.0000 | 0.0180 | 0.0002 | 0.0000 |
| 17.77 to 18.70 | 0.0227 | 0.0219 | 0.0000 | 0.0000 | 0.0008 |
| 18.70 to 19.64 | 0.0227 | 0.0222 | 0.0000 | 0.0000 | 0.0005 |
| 19.64 to 20.57 | 0.0455 | 0.0441 | 0.0000 | 0.0000 | 0.0013 |
| 23.38 to 24.31 | 0.0420 | 0.0308 | 0.0112 | 0.0000 | 0.0000 |
| 24.31 to 25.25 | 0.0035 | 0.0026 | 0.0009 | 0.0000 | 0.0000 |
| 27.12 to 28.06 | 0.0455 | 0.0361 | 0.0093 | 0.0000 | 0.0000 |

#### Heat capacity and entropy

With x = hν/kT, a mode adds k·x²eˣ/(eˣ − 1)² to the heat capacity, k[x/(eˣ − 1) − ln(1 − e⁻ˣ)] to the entropy, and hν/2 + kT ln(1 − e⁻ˣ) to the free energy. These are averaged over the mesh, and given per atom. The mean square frequency is 63.77 THz², which corresponds to a Debye temperature of (h/k)·√(5⟨ν²⟩/3) = 495 K.

| T (K) | Free energy (meV) | Energy (meV) | Entropy (k) | Cv (k) | Cv (J/(g K)) |
| --- | --- | --- | --- | --- | --- |
| 0 | 36.70 | 36.70 | 0.0000 | 0.0000 | 0.0000 |
| 30 | 36.44 | 37.26 | 0.3190 | 0.5922 | 0.0484 |
| 40 | 36.07 | 37.89 | 0.5271 | 0.8627 | 0.0705 |
| 50 | 35.53 | 38.74 | 0.7456 | 1.0984 | 0.0898 |
| 75 | 33.34 | 41.62 | 1.2822 | 1.5503 | 0.1268 |
| 100 | 30.03 | 45.32 | 1.7739 | 1.8652 | 0.1525 |
| 125 | 25.73 | 49.59 | 2.2157 | 2.0907 | 0.1710 |
| 150 | 20.52 | 54.29 | 2.6122 | 2.2560 | 0.1845 |
| 200 | 7.75 | 64.52 | 3.2941 | 2.4761 | 0.2025 |
| 250 | −7.70 | 75.51 | 3.8624 | 2.6125 | 0.2136 |
| 300 | −25.42 | 86.97 | 4.3473 | 2.7032 | 0.2210 |
| 350 | −45.08 | 98.76 | 4.7690 | 2.7664 | 0.2262 |
| 400 | −66.44 | 110.78 | 5.1415 | 2.8121 | 0.2299 |
| 450 | −89.33 | 122.98 | 5.4748 | 2.8460 | 0.2327 |
| 500 | −113.57 | 135.30 | 5.7761 | 2.8717 | 0.2348 |
| 600 | −165.68 | 160.21 | 6.3030 | 2.9074 | 0.2377 |
| 700 | −221.98 | 185.37 | 6.7531 | 2.9303 | 0.2396 |
| 800 | −281.90 | 210.69 | 7.1454 | 2.9457 | 0.2409 |
| 900 | −345.01 | 236.12 | 7.4930 | 2.9566 | 0.2418 |
| 1000 | −410.94 | 261.64 | 7.8050 | 2.9645 | 0.2424 |

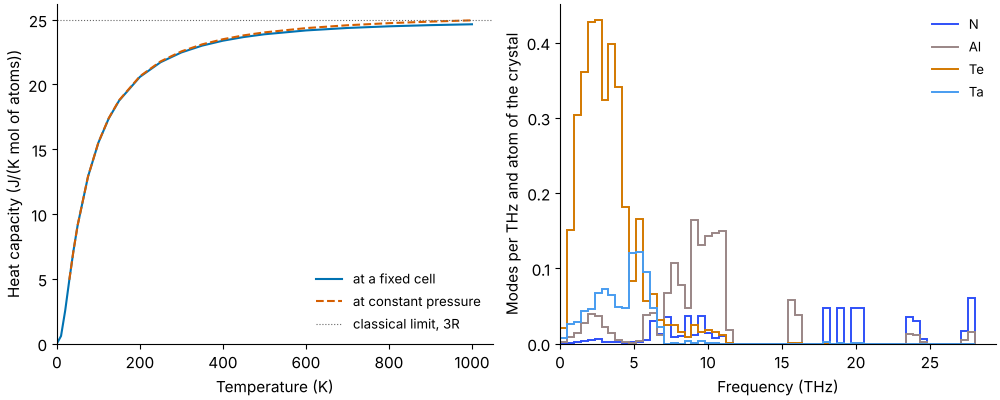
The lattice's heat capacity in S13 (left), and the density of the phonons from which it comes, divided among the elements by their shares of each mode's kinetic energy (right).

#### Stiffness

The cell was strained by ±0.6% in each of the six Voigt directions, with shears as engineering strains, and its atoms were relaxed each time. x, y and z are the Cartesian axes in which the conventional cell's unit vectors are a = (1.000, 0.000, 0.000), b = (0.010, 1.000, 0.000), c = (0.138, 0.074, 0.988). Stresses are in GPa, and positive in tension.

| Strain | xx | yy | zz | yz | xz | xy | Energy (meV/atom) | Largest shift (Å) |
| --- | --- | --- | --- | --- | --- | --- | --- | --- |
| +xx | 0.538 | 0.072 | 0.063 | −0.027 | −0.009 | −0.001 | 0.300 | 0.015 |
| −xx | −0.554 | −0.074 | −0.064 | 0.027 | 0.010 | 0.001 | 0.307 | 0.015 |
| +yy | 0.071 | 0.154 | 0.135 | −0.047 | −0.008 | −0.003 | 0.088 | 0.034 |
| −yy | −0.075 | −0.165 | −0.142 | 0.046 | 0.008 | 0.004 | 0.093 | 0.034 |
| +zz | 0.061 | 0.134 | 0.221 | −0.073 | −0.017 | 0.009 | 0.126 | 0.038 |
| −zz | −0.066 | −0.144 | −0.236 | 0.075 | 0.019 | −0.010 | 0.131 | 0.038 |
| +yz | −0.028 | −0.048 | −0.076 | 0.110 | 0.006 | −0.003 | 0.063 | 0.013 |
| −yz | 0.026 | 0.046 | 0.072 | −0.110 | −0.006 | 0.002 | 0.063 | 0.013 |
| +xz | −0.009 | −0.008 | −0.018 | 0.005 | 0.085 | −0.030 | 0.049 | 0.030 |
| −xz | 0.010 | 0.007 | 0.018 | −0.006 | −0.085 | 0.030 | 0.049 | 0.030 |
| +xy | −0.001 | −0.004 | 0.010 | −0.003 | −0.030 | 0.062 | 0.037 | 0.024 |
| −xy | 0.001 | 0.003 | −0.010 | 0.002 | 0.030 | −0.062 | 0.037 | 0.024 |

Each column of the stiffness is the difference between two such stresses over 0.012. So C₁₁ = (0.538 − (−0.554))/0.012 = 91.0 GPa. Making the matrix symmetric and giving it the relaxed structure's symmetry changes no entry by more than 0.1 GPa.

| C (GPa) | xx | yy | zz | yz | xz | xy |
| --- | --- | --- | --- | --- | --- | --- |
| xx | 91.0 | 12.2 | 10.6 | −4.5 | −1.6 | −0.2 |
| yy | 12.2 | 26.5 | 23.1 | −7.8 | −1.3 | −0.6 |
| zz | 10.6 | 23.1 | 38.0 | −12.3 | −3.0 | 1.6 |
| yz | −4.5 | −7.8 | −12.3 | 18.3 | 1.0 | −0.4 |
| xz | −1.6 | −1.3 | −3.0 | 1.0 | 14.1 | −5.0 |
| xy | −0.2 | −0.6 | 1.6 | −0.4 | −5.0 | 10.3 |

Its least eigenvalue is 6.4 GPa, so it resists every strain. Its inverse is the compliance S, and one over the sum of S's upper left nine entries is the static bulk modulus under even pressure, 19.8 GPa.

#### Grüneisen parameters

The force constants were calculated again in each of the twelve strained cells. A mode with eigenvector e and angular frequency ω then has γᵢ = −⟨e|∂D/∂εᵢ|e⟩/(2ω²) = −∂ln ω/∂εᵢ, where D is the dynamical matrix, and its volume parameter is the mean of γ along x, y and z. The optical modes at Γ are these. Modes within 0.005 THz share their mean. No separate long-range electric term is added to the phonons, so the splitting of longitudinal from transverse optical modes is missing at Γ and rough near it.

| Mode | THz | Mostly | γ xx | γ yy | γ zz | γ volume |
| --- | --- | --- | --- | --- | --- | --- |
| 4 | 0.75 | Te 85% | −1.20 | −0.57 | −2.00 | −1.26 |
| 5 | 0.86 | Te 85% | 0.55 | 1.69 | 1.88 | 1.38 |
| 6 | 0.89 | Te 93% | −2.01 | 0.04 | 0.08 | −0.63 |
| 7 | 0.96 | Te 81% | −0.37 | 0.25 | 2.09 | 0.66 |
| 8 | 0.99 | Te 91% | −0.67 | 0.43 | 0.71 | 0.16 |
| 9 | 1.08 | Te 87% | 0.24 | 0.87 | 3.07 | 1.39 |
| 10 | 1.18 | Te 93% | −0.09 | 0.51 | 2.13 | 0.85 |
| 11 | 1.28 | Te 86% | −0.49 | 0.74 | 2.12 | 0.79 |
| 12 | 1.35 | Te 91% | −0.86 | 0.66 | 1.22 | 0.34 |
| 13 | 1.43 | Te 90% | −0.04 | 0.87 | 1.32 | 0.71 |
| 14 | 1.46 | Te 88% | −0.30 | 0.57 | −0.07 | 0.07 |
| 15 | 1.51 | Te 80% | 0.22 | 0.92 | 1.24 | 0.79 |
| 16 | 1.56 | Te 83% | 0.37 | 1.62 | 1.02 | 1.00 |
| 17 | 1.62 | Te 82% | 0.35 | 0.71 | 1.32 | 0.80 |
| 18 | 1.65 | Te 83% | 0.11 | 0.24 | 0.60 | 0.32 |
| 19 | 1.70 | Te 87% | −0.75 | 0.27 | 0.87 | 0.13 |
| 20 | 1.74 | Te 85% | −0.01 | 0.03 | 0.35 | 0.12 |
| 21 | 1.80 | Te 80% | 0.94 | 0.59 | 0.62 | 0.72 |
| 22 | 1.84 | Te 82% | 0.78 | 0.82 | 0.37 | 0.66 |
| 23 | 1.87 | Te 81% | −0.62 | 0.43 | 0.28 | 0.03 |
| 24 | 1.95 | Te 82% | 0.42 | 0.43 | 0.52 | 0.46 |
| 25 | 1.98 | Te 85% | 0.17 | 0.24 | 0.81 | 0.41 |
| 26 | 2.05 | Te 82% | 0.02 | 0.37 | 0.36 | 0.25 |
| 27 | 2.15 | Te 85% | −0.02 | 0.35 | 0.43 | 0.25 |
| 28 | 2.17 | Te 87% | 0.39 | 0.57 | 0.69 | 0.55 |
| 29 | 2.18 | Te 78% | 0.39 | 0.57 | 0.69 | 0.55 |
| 30 | 2.25 | Te 80% | 0.40 | 0.20 | 0.53 | 0.38 |
| 31 | 2.30 | Te 85% | 0.33 | 0.23 | 0.35 | 0.30 |
| 32 | 2.32 | Te 81% | 0.52 | 0.39 | 0.52 | 0.48 |
| 33 | 2.37 | Te 75% | 1.04 | 0.33 | 0.17 | 0.51 |
| 34 | 2.40 | Te 83% | 0.02 | 0.66 | 0.66 | 0.45 |
| 35 | 2.43 | Te 83% | 0.10 | 0.59 | 0.87 | 0.52 |
| 36 | 2.45 | Te 89% | 1.23 | 0.41 | 0.26 | 0.64 |
| 37 | 2.49 | Te 81% | 0.31 | 0.59 | 0.52 | 0.48 |
| 38 | 2.54 | Te 81% | 0.66 | 0.67 | 0.76 | 0.70 |
| 39 | 2.58 | Te 81% | 0.56 | 0.50 | 0.34 | 0.47 |
| 40 | 2.66 | Te 70% | 1.05 | 0.60 | 0.17 | 0.61 |
| 41 | 2.68 | Te 81% | 0.56 | 0.75 | 0.79 | 0.70 |
| 42 | 2.73 | Te 72% | 0.99 | 0.60 | 0.21 | 0.60 |
| 43 | 2.75 | Te 88% | 0.52 | 0.60 | 0.84 | 0.65 |
| 44 | 2.82 | Te 65% | 0.55 | 0.41 | 0.70 | 0.55 |
| 45 | 2.88 | Te 89% | 0.57 | 0.31 | 0.58 | 0.49 |
| 46 | 2.92 | Te 70% | 0.73 | 0.61 | 0.72 | 0.69 |
| 47 | 2.99 | Te 89% | 0.56 | 0.35 | 0.61 | 0.51 |
| 48 | 3.05 | Te 80% | 1.22 | 0.43 | 0.67 | 0.77 |
| 49 | 3.15 | Te 70% | 1.21 | 0.44 | 0.33 | 0.66 |
| 50 | 3.22 | Te 93% | 1.03 | 0.34 | 0.24 | 0.53 |
| 51 | 3.24 | Te 59% | 1.65 | 0.28 | 0.39 | 0.77 |
| 52 | 3.27 | Te 80% | 0.95 | 0.33 | 0.48 | 0.59 |
| 53 | 3.37 | Te 74% | 0.95 | 0.54 | 0.44 | 0.64 |
| 54 | 3.41 | Te 77% | 0.70 | 0.48 | 0.31 | 0.50 |
| 55 | 3.44 | Te 79% | 1.46 | 0.44 | 0.50 | 0.80 |
| 56 | 3.53 | Te 90% | 0.86 | 0.74 | 0.68 | 0.76 |
| 57 | 3.56 | Te 81% | 0.73 | 0.55 | 0.49 | 0.59 |
| 58 | 3.59 | Te 90% | 0.75 | 0.45 | 0.44 | 0.55 |
| 59 | 3.64 | Te 62% | 0.29 | 0.17 | 0.19 | 0.22 |
| 60 | 3.70 | Te 89% | 0.48 | 0.51 | 0.65 | 0.55 |
| 61 | 3.72 | Te 82% | 0.57 | 0.11 | 0.35 | 0.34 |
| 62 | 3.75 | Te 92% | 0.61 | 0.74 | 0.70 | 0.68 |
| 63 | 3.89 | Te 88% | 0.49 | 0.31 | 0.76 | 0.52 |
| 64 | 3.96 | Te 89% | 0.43 | −0.07 | 0.85 | 0.40 |
| 65 | 3.98 | Te 88% | 0.48 | 0.10 | 0.55 | 0.37 |
| 66 | 4.00 | Te 90% | 0.38 | 0.12 | 0.52 | 0.34 |
| 67 | 4.06 | Te 82% | 1.24 | 0.13 | 0.34 | 0.57 |
| 68 | 4.11 | Te 83% | 0.88 | 0.31 | 0.46 | 0.55 |
| 69 | 4.18 | Te 71% | 0.96 | 0.57 | 0.67 | 0.73 |
| 70 | 4.28 | Te 67% | 0.53 | 0.69 | 0.81 | 0.68 |
| 71 | 4.31 | Te 93% | 0.92 | 0.42 | 0.54 | 0.63 |
| 72 | 4.39 | Te 84% | 0.49 | 0.26 | 0.60 | 0.45 |
| 73 | 4.54 | Te 89% | 0.39 | 0.53 | 0.63 | 0.52 |
| 74 | 4.68 | Ta 63% | 1.25 | 0.14 | 0.04 | 0.48 |
| 75 | 4.74 | Te 72% | 0.71 | 0.30 | 0.36 | 0.46 |
| 76 | 4.76 | Te 60% | 0.93 | 0.19 | 0.29 | 0.47 |
| 77 | 4.88 | Ta 60% | 0.22 | 0.41 | 0.25 | 0.30 |
| 78 | 5.13 | Ta 60% | 0.09 | 0.08 | 0.23 | 0.13 |
| 79 | 5.31 | Te 93% | −0.07 | −0.18 | −0.09 | −0.11 |
| 80 | 5.35 | Te 65% | 0.39 | 0.20 | 0.19 | 0.26 |
| 81 | 5.35 | Te 59% | 0.48 | 0.23 | 0.23 | 0.32 |
| 82 | 5.38 | Ta 67% | 1.23 | 0.17 | 0.15 | 0.52 |
| 83 | 5.51 | Te 54% | 0.77 | 0.22 | 0.23 | 0.40 |
| 84 | 5.56 | Ta 54% | −0.12 | 0.11 | 0.50 | 0.17 |
| 85 | 5.69 | Ta 87% | −0.44 | 0.11 | 0.50 | 0.06 |
| 86 | 5.77 | Ta 61% | −0.01 | 0.05 | 0.35 | 0.13 |
| 87 | 5.82 | Al 74% | 0.62 | −0.16 | 0.18 | 0.21 |
| 88 | 5.91 | Ta 56% | 0.15 | 0.19 | 0.43 | 0.26 |
| 89 | 6.14 | Al 56% | 0.34 | 0.42 | 0.35 | 0.37 |
| 90 | 6.19 | Ta 49% | −0.19 | 0.18 | 0.12 | 0.03 |
| 91 | 6.27 | N 56% | −0.21 | 0.20 | 0.21 | 0.07 |
| 92 | 6.38 | Te 50% | 0.63 | 0.34 | 0.38 | 0.45 |
| 93 | 6.63 | Te 53% | 0.57 | 0.15 | 0.22 | 0.31 |
| 94 | 7.07 | Al 48% | 0.72 | 0.23 | 0.28 | 0.41 |
| 95 | 7.15 | Al 64% | 0.45 | 0.16 | 0.33 | 0.31 |
| 96 | 7.30 | Al 52% | 0.41 | 0.20 | 0.27 | 0.30 |
| 97 | 7.82 | Al 75% | 0.77 | 0.39 | 0.49 | 0.55 |
| 98 | 7.90 | Al 79% | 0.32 | 1.12 | 0.38 | 0.61 |
| 99 | 7.93 | Al 68% | 1.39 | 0.53 | 0.55 | 0.82 |
| 100 | 8.03 | Al 80% | 0.67 | 0.30 | 0.25 | 0.41 |
| 101 | 8.33 | Al 79% | 0.74 | 0.34 | 0.52 | 0.53 |
| 102 | 8.44 | Al 70% | 0.97 | 0.27 | 0.41 | 0.55 |
| 103 | 8.89 | N 80% | 2.16 | −0.25 | −0.24 | 0.56 |
| 104 | 8.94 | Al 85% | 0.65 | 0.80 | 0.39 | 0.61 |
| 105 | 8.99 | Al 84% | 0.70 | 0.49 | 0.30 | 0.50 |
| 106 | 9.02 | Al 82% | 0.81 | 0.45 | 0.43 | 0.56 |
| 107 | 9.12 | Al 81% | 0.50 | 0.36 | 0.37 | 0.41 |
| 108 | 9.29 | Al 85% | 0.97 | 0.35 | 0.47 | 0.60 |
| 109 | 9.55 | Al 88% | 0.81 | 0.45 | 0.57 | 0.61 |
| 110 | 9.71 | N 66% | 1.69 | 0.05 | −0.10 | 0.55 |
| 111 | 9.79 | Al 82% | 0.60 | 0.26 | 0.34 | 0.40 |
| 112 | 9.94 | Al 87% | 0.93 | 0.24 | 0.32 | 0.50 |
| 113 | 9.95 | Al 83% | 0.67 | 0.19 | 0.10 | 0.32 |
| 114 | 9.97 | Al 76% | 1.21 | 0.18 | 0.27 | 0.55 |
| 115 | 10.21 | Al 89% | 0.77 | 0.42 | 0.28 | 0.49 |
| 116 | 10.32 | Al 88% | 0.74 | 0.38 | 0.34 | 0.49 |
| 117 | 10.52 | Al 88% | 0.71 | 0.18 | 0.23 | 0.37 |
| 118 | 10.82 | Al 90% | 0.48 | 0.16 | 0.17 | 0.27 |
| 119 | 10.99 | Al 88% | 0.71 | −0.05 | 0.08 | 0.25 |
| 120 | 11.04 | Al 80% | 0.64 | 0.11 | 0.11 | 0.29 |
| 121 | 11.17 | Al 89% | 0.82 | 0.22 | 0.28 | 0.44 |
| 122 | 11.34 | Al 91% | 0.63 | 0.24 | 0.23 | 0.37 |
| 123 | 15.58 | Al 99% | 0.23 | 0.20 | 0.30 | 0.24 |
| 124 | 16.15 | Al 99% | 0.35 | 0.17 | 0.25 | 0.26 |
| 125 | 18.10 | N 95% | 1.39 | 0.16 | 0.25 | 0.60 |
| 126 | 19.01 | N 99% | 1.31 | 0.14 | 0.23 | 0.56 |
| 127 | 19.95 | N 97% | −0.38 | 0.20 | 0.43 | 0.09 |
| 128 | 20.40 | N 97% | −0.36 | 0.13 | 0.31 | 0.02 |
| 129 | 23.49 | N 73% | 0.06 | 0.01 | 0.09 | 0.06 |
| 130 | 24.30 | N 73% | 0.16 | 0.15 | 0.28 | 0.20 |
| 131 | 27.60 | N 79% | 0.13 | 0.29 | 0.39 | 0.27 |
| 132 | 28.02 | N 79% | 0.14 | 0.22 | 0.33 | 0.23 |

Over the whole mesh, with the branches numbered by frequency at each wave vector:

| Branch | Range (THz) | Mean γ | Its standard deviation | Heat capacity at 300 K (k) | Mostly |
| --- | --- | --- | --- | --- | --- |
| 1 | 0.09 to 0.75 | 0.40 | 1.20 | 0.995 | Te 76% |
| 2 | 0.15 to 0.86 | 0.20 | 1.24 | 0.999 | Te 77% |
| 3 | 0.26 to 0.92 | 0.83 | 0.98 | 0.999 | Te 82% |
| 4 | 0.62 to 0.99 | 0.12 | 0.91 | 0.998 | Te 83% |
| 5 | 0.71 to 1.05 | 0.67 | 0.57 | 0.998 | Te 84% |
| 6 | 0.88 to 1.11 | 0.38 | 0.56 | 0.998 | Te 90% |
| 7 | 0.93 to 1.13 | 0.62 | 0.40 | 0.998 | Te 91% |
| 8 | 0.99 to 1.21 | 0.82 | 0.26 | 0.997 | Te 88% |
| 9 | 1.05 to 1.27 | 1.13 | 0.31 | 0.997 | Te 86% |
| 10 | 1.18 to 1.35 | 1.02 | 0.22 | 0.997 | Te 85% |
| 11 | 1.24 to 1.42 | 1.06 | 0.29 | 0.996 | Te 84% |
| 12 | 1.30 to 1.49 | 0.57 | 0.30 | 0.996 | Te 83% |
| 13 | 1.36 to 1.53 | 0.53 | 0.24 | 0.995 | Te 85% |
| 14 | 1.44 to 1.57 | 0.67 | 0.17 | 0.995 | Te 83% |
| 15 | 1.47 to 1.62 | 0.51 | 0.16 | 0.995 | Te 83% |
| 16 | 1.55 to 1.65 | 0.49 | 0.20 | 0.994 | Te 84% |
| 17 | 1.58 to 1.72 | 0.51 | 0.18 | 0.994 | Te 83% |
| 18 | 1.64 to 1.78 | 0.48 | 0.15 | 0.994 | Te 83% |
| 19 | 1.68 to 1.86 | 0.47 | 0.16 | 0.993 | Te 82% |
| 20 | 1.71 to 1.89 | 0.46 | 0.17 | 0.993 | Te 82% |
| 21 | 1.77 to 1.95 | 0.47 | 0.17 | 0.993 | Te 81% |
| 22 | 1.81 to 2.00 | 0.55 | 0.17 | 0.992 | Te 82% |
| 23 | 1.88 to 2.09 | 0.42 | 0.17 | 0.992 | Te 83% |
| 24 | 1.92 to 2.13 | 0.49 | 0.10 | 0.991 | Te 84% |
| 25 | 1.98 to 2.16 | 0.48 | 0.11 | 0.991 | Te 85% |
| 26 | 2.01 to 2.20 | 0.47 | 0.16 | 0.991 | Te 85% |
| 27 | 2.06 to 2.22 | 0.50 | 0.13 | 0.990 | Te 85% |
| 28 | 2.12 to 2.28 | 0.40 | 0.12 | 0.990 | Te 83% |
| 29 | 2.15 to 2.31 | 0.43 | 0.14 | 0.989 | Te 82% |
| 30 | 2.21 to 2.35 | 0.43 | 0.13 | 0.989 | Te 79% |
| 31 | 2.24 to 2.40 | 0.47 | 0.16 | 0.989 | Te 79% |
| 32 | 2.29 to 2.44 | 0.49 | 0.14 | 0.988 | Te 80% |
| 33 | 2.33 to 2.47 | 0.49 | 0.09 | 0.988 | Te 81% |
| 34 | 2.37 to 2.50 | 0.50 | 0.11 | 0.988 | Te 81% |
| 35 | 2.41 to 2.53 | 0.50 | 0.10 | 0.987 | Te 82% |
| 36 | 2.44 to 2.57 | 0.49 | 0.10 | 0.987 | Te 81% |
| 37 | 2.47 to 2.59 | 0.53 | 0.10 | 0.986 | Te 80% |
| 38 | 2.50 to 2.64 | 0.54 | 0.09 | 0.986 | Te 79% |
| 39 | 2.55 to 2.68 | 0.59 | 0.12 | 0.986 | Te 79% |
| 40 | 2.60 to 2.71 | 0.55 | 0.17 | 0.985 | Te 80% |
| 41 | 2.67 to 2.80 | 0.71 | 0.15 | 0.984 | Te 76% |
| 42 | 2.71 to 2.86 | 0.58 | 0.10 | 0.984 | Te 79% |
| 43 | 2.74 to 2.90 | 0.56 | 0.09 | 0.983 | Te 77% |
| 44 | 2.79 to 2.94 | 0.55 | 0.09 | 0.983 | Te 75% |
| 45 | 2.87 to 2.97 | 0.55 | 0.09 | 0.982 | Te 74% |
| 46 | 2.90 to 3.00 | 0.65 | 0.10 | 0.982 | Te 78% |
| 47 | 2.96 to 3.05 | 0.60 | 0.09 | 0.981 | Te 82% |
| 48 | 3.01 to 3.12 | 0.65 | 0.16 | 0.980 | Te 81% |
| 49 | 3.09 to 3.18 | 0.64 | 0.10 | 0.979 | Te 69% |
| 50 | 3.14 to 3.23 | 0.58 | 0.09 | 0.979 | Te 78% |
| 51 | 3.19 to 3.29 | 0.57 | 0.11 | 0.978 | Te 78% |
| 52 | 3.27 to 3.33 | 0.60 | 0.08 | 0.977 | Te 80% |
| 53 | 3.31 to 3.38 | 0.60 | 0.08 | 0.976 | Te 84% |
| 54 | 3.37 to 3.43 | 0.56 | 0.06 | 0.976 | Te 83% |
| 55 | 3.40 to 3.47 | 0.60 | 0.11 | 0.975 | Te 79% |
| 56 | 3.45 to 3.53 | 0.55 | 0.16 | 0.974 | Te 80% |
| 57 | 3.47 to 3.57 | 0.56 | 0.08 | 0.974 | Te 82% |
| 58 | 3.50 to 3.59 | 0.57 | 0.08 | 0.973 | Te 85% |
| 59 | 3.57 to 3.64 | 0.47 | 0.19 | 0.973 | Te 80% |
| 60 | 3.63 to 3.70 | 0.60 | 0.12 | 0.972 | Te 89% |
| 61 | 3.69 to 3.77 | 0.62 | 0.06 | 0.971 | Te 90% |
| 62 | 3.73 to 3.83 | 0.51 | 0.08 | 0.970 | Te 88% |
| 63 | 3.83 to 3.89 | 0.44 | 0.06 | 0.969 | Te 87% |
| 64 | 3.86 to 3.98 | 0.41 | 0.06 | 0.968 | Te 82% |
| 65 | 3.91 to 4.00 | 0.35 | 0.04 | 0.967 | Te 84% |
| 66 | 3.93 to 4.02 | 0.31 | 0.06 | 0.967 | Te 90% |
| 67 | 3.95 to 4.10 | 0.53 | 0.07 | 0.966 | Te 86% |
| 68 | 4.03 to 4.13 | 0.55 | 0.04 | 0.965 | Te 87% |
| 69 | 4.08 to 4.21 | 0.62 | 0.06 | 0.964 | Te 83% |
| 70 | 4.24 to 4.30 | 0.50 | 0.12 | 0.962 | Te 84% |
| 71 | 4.29 to 4.37 | 0.71 | 0.07 | 0.961 | Te 76% |
| 72 | 4.38 to 4.42 | 0.65 | 0.15 | 0.960 | Te 75% |
| 73 | 4.45 to 4.53 | 0.60 | 0.10 | 0.958 | Te 82% |
| 74 | 4.57 to 4.68 | 0.39 | 0.05 | 0.955 | Te 67% |
| 75 | 4.70 to 4.74 | 0.38 | 0.07 | 0.954 | Ta 52% |
| 76 | 4.76 to 4.90 | 0.49 | 0.02 | 0.952 | Te 52% |
| 77 | 4.86 to 4.98 | 0.37 | 0.04 | 0.950 | Ta 64% |
| 78 | 5.10 to 5.14 | 0.11 | 0.10 | 0.946 | Ta 70% |
| 79 | 5.27 to 5.31 | −0.11 | 0.07 | 0.942 | Te 80% |
| 80 | 5.33 to 5.35 | 0.22 | 0.09 | 0.941 | Te 70% |
| 81 | 5.35 to 5.36 | 0.17 | 0.08 | 0.941 | Te 74% |
| 82 | 5.38 to 5.45 | 0.46 | 0.04 | 0.940 | Ta 67% |
| 83 | 5.49 to 5.51 | 0.42 | 0.02 | 0.938 | Ta 53% |
| 84 | 5.52 to 5.56 | 0.24 | 0.08 | 0.937 | Ta 59% |
| 85 | 5.68 to 5.69 | 0.14 | 0.03 | 0.934 | Ta 68% |
| 86 | 5.70 to 5.79 | 0.20 | 0.05 | 0.933 | Al 50% |
| 87 | 5.79 to 5.83 | 0.34 | 0.09 | 0.931 | Ta 40% |
| 88 | 5.91 to 6.03 | 0.11 | 0.07 | 0.928 | Ta 65% |
| 89 | 6.13 to 6.15 | 0.57 | 0.09 | 0.923 | Al 66% |
| 90 | 6.19 to 6.23 | 0.08 | 0.03 | 0.922 | Te 50% |
| 91 | 6.27 to 6.34 | 0.27 | 0.24 | 0.919 | Te 37% |
| 92 | 6.35 to 6.57 | 0.23 | 0.21 | 0.916 | Te 36% |
| 93 | 6.58 to 6.63 | 0.28 | 0.07 | 0.912 | Te 48% |
| 94 | 6.96 to 7.07 | 0.35 | 0.03 | 0.901 | Al 50% |
| 95 | 7.15 to 7.17 | 0.32 | 0.01 | 0.897 | Al 52% |
| 96 | 7.25 to 7.31 | 0.29 | 0.01 | 0.894 | Al 56% |
| 97 | 7.81 to 7.83 | 0.57 | 0.01 | 0.879 | Al 78% |
| 98 | 7.85 to 7.91 | 0.60 | 0.01 | 0.877 | Al 81% |
| 99 | 7.92 to 7.95 | 0.80 | 0.02 | 0.876 | Al 69% |
| 100 | 8.04 to 8.18 | 0.56 | 0.11 | 0.871 | Al 74% |
| 101 | 8.20 to 8.33 | 0.56 | 0.02 | 0.866 | Al 78% |
| 102 | 8.42 to 8.67 | 0.46 | 0.04 | 0.858 | Al 75% |
| 103 | 8.76 to 8.88 | 0.57 | 0.01 | 0.849 | N 64% |
| 104 | 8.92 to 8.95 | 0.62 | 0.02 | 0.846 | Al 79% |
| 105 | 8.95 to 9.05 | 0.48 | 0.03 | 0.844 | Al 83% |
| 106 | 9.02 to 9.17 | 0.57 | 0.04 | 0.840 | Al 82% |
| 107 | 9.13 to 9.37 | 0.49 | 0.04 | 0.836 | Al 81% |
| 108 | 9.29 to 9.55 | 0.52 | 0.06 | 0.830 | Al 74% |
| 109 | 9.55 to 9.64 | 0.55 | 0.04 | 0.825 | Al 79% |
| 110 | 9.60 to 9.72 | 0.52 | 0.03 | 0.822 | Al 48% |
| 111 | 9.72 to 9.79 | 0.39 | 0.04 | 0.819 | Al 82% |
| 112 | 9.89 to 9.94 | 0.49 | 0.02 | 0.814 | Al 78% |
| 113 | 9.93 to 9.99 | 0.47 | 0.03 | 0.813 | Al 78% |
| 114 | 9.98 to 10.15 | 0.45 | 0.03 | 0.809 | Al 84% |
| 115 | 10.18 to 10.35 | 0.43 | 0.05 | 0.803 | Al 86% |
| 116 | 10.31 to 10.43 | 0.44 | 0.08 | 0.800 | Al 86% |
| 117 | 10.44 to 10.61 | 0.35 | 0.03 | 0.794 | Al 86% |
| 118 | 10.54 to 10.82 | 0.29 | 0.02 | 0.789 | Al 89% |
| 119 | 10.58 to 10.99 | 0.29 | 0.04 | 0.784 | Al 89% |
| 120 | 10.86 to 11.04 | 0.32 | 0.02 | 0.779 | Al 82% |
| 121 | 10.93 to 11.18 | 0.40 | 0.03 | 0.776 | Al 90% |
| 122 | 11.01 to 11.35 | 0.37 | 0.01 | 0.771 | Al 91% |
| 123 | 15.58 to 15.76 | 0.25 | 0.00 | 0.608 | Al 99% |
| 124 | 15.89 to 16.15 | 0.26 | 0.00 | 0.594 | Al 99% |
| 125 | 18.10 to 18.23 | 0.60 | 0.00 | 0.517 | N 96% |
| 126 | 18.89 to 19.01 | 0.57 | 0.01 | 0.489 | N 98% |
| 127 | 19.95 to 20.06 | 0.10 | 0.01 | 0.454 | N 97% |
| 128 | 20.21 to 20.40 | 0.01 | 0.01 | 0.444 | N 97% |
| 129 | 23.45 to 23.51 | 0.05 | 0.01 | 0.346 | N 73% |
| 130 | 24.12 to 24.34 | 0.22 | 0.01 | 0.325 | N 74% |
| 131 | 27.58 to 27.61 | 0.28 | 0.01 | 0.242 | N 79% |
| 132 | 27.84 to 28.05 | 0.22 | 0.00 | 0.234 | N 79% |

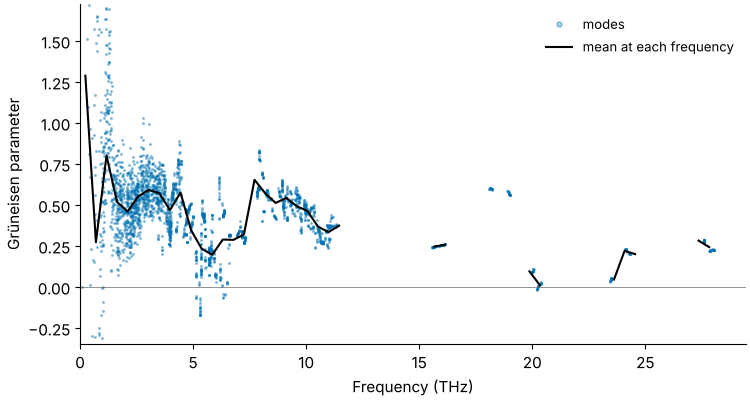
The volume Grüneisen parameters of 2,500 modes of S13 picked at random from the mesh, of which 30 lie outside the plot. A positive one softens as the crystal swells. Modes with a negative one hold 2.7% of the heat capacity at 300 K.

#### Expansion to first order

Warming at a fixed cell builds up a thermal pressure, positive in compression, whose slope with temperature is Σ c·γᵢ/V over the modes, where c is a mode's heat capacity. Letting the cell yield turns that into α = S·Σ c·γ/V. At 300 K, Cv = 2.7032 k per atom and V = 29.408 Å³ per atom, so Cv/V = 1.2691 MPa/K.

| Direction | γ, weighted by heat capacity | Thermal pressure's slope (MPa/K) | α (10⁻⁶/K) |
| --- | --- | --- | --- |
| xx | 0.519 | 0.658 | 4.95 |
| yy | 0.410 | 0.521 | 7.22 |
| zz | 0.512 | 0.650 | 13.34 |
| yz | −0.103 | −0.131 | 6.14 |
| xz | −0.050 | −0.063 | −3.05 |
| xy | −0.027 | −0.034 | −6.20 |

The first three add up to a volume coefficient of 25.5×10⁻⁶/K, and the shears are engineering strains. The tensor's principal values are 2.8, 7.5, 15.3×10⁻⁶/K. Zero-point motion alone swells the static cell by 0.27% in volume. The heat capacity at constant pressure adds T·V·α·C·α, which is 0.0098 k per atom at 300 K.

| T (K) | γ = αBV/Cv | α along a (10⁻⁶/K) | along b | along c | α volume | Volume over the static one (%) | Cp (J/(K mol of atoms)) |
| --- | --- | --- | --- | --- | --- | --- | --- |
| 30 | 0.656 | −0.17 | 3.16 | 6.41 | 9.21 | 0.282 | 4.925 |
| 40 | 0.586 | 0.34 | 3.86 | 7.94 | 11.99 | 0.293 | 7.176 |
| 50 | 0.543 | 0.84 | 4.34 | 9.03 | 14.13 | 0.306 | 9.137 |
| 75 | 0.483 | 1.88 | 5.14 | 10.69 | 17.76 | 0.346 | 12.900 |
| 100 | 0.453 | 2.68 | 5.71 | 11.53 | 20.06 | 0.393 | 15.525 |
| 125 | 0.436 | 3.29 | 6.14 | 12.02 | 21.63 | 0.446 | 17.407 |
| 150 | 0.425 | 3.74 | 6.45 | 12.33 | 22.74 | 0.501 | 18.789 |
| 200 | 0.411 | 4.36 | 6.84 | 12.71 | 24.16 | 0.619 | 20.635 |
| 250 | 0.403 | 4.72 | 7.05 | 12.95 | 24.99 | 0.742 | 21.787 |
| 300 | 0.398 | 4.95 | 7.16 | 13.12 | 25.52 | 0.868 | 22.557 |
| 350 | 0.394 | 5.10 | 7.24 | 13.24 | 25.88 | 0.997 | 23.099 |
| 400 | 0.392 | 5.21 | 7.29 | 13.33 | 26.13 | 1.127 | 23.495 |
| 450 | 0.390 | 5.28 | 7.32 | 13.40 | 26.31 | 1.258 | 23.793 |
| 500 | 0.388 | 5.34 | 7.34 | 13.46 | 26.44 | 1.390 | 24.023 |
| 600 | 0.386 | 5.41 | 7.37 | 13.53 | 26.63 | 1.655 | 24.352 |
| 700 | 0.385 | 5.46 | 7.39 | 13.58 | 26.75 | 1.922 | 24.574 |
| 800 | 0.384 | 5.49 | 7.40 | 13.62 | 26.83 | 2.190 | 24.734 |
| 900 | 0.383 | 5.51 | 7.41 | 13.64 | 26.88 | 2.459 | 24.856 |
| 1000 | 0.383 | 5.53 | 7.42 | 13.66 | 26.92 | 2.728 | 24.953 |

Under 30 K the mesh is too coarse for the few modes that count.

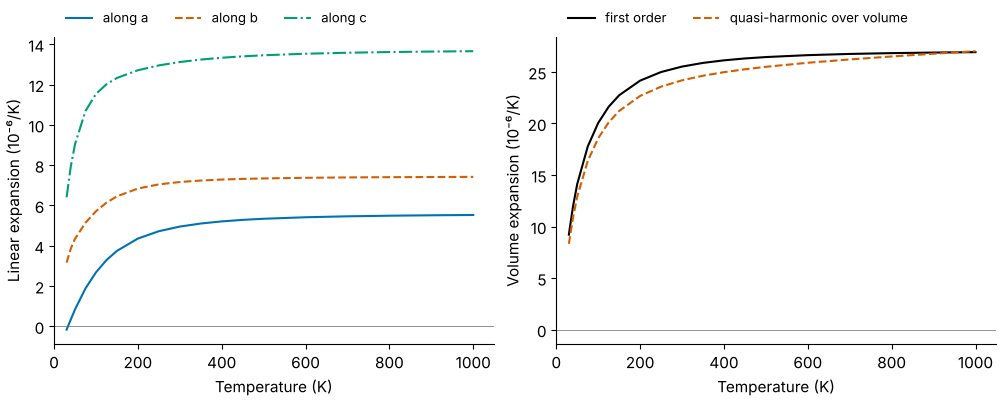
The coefficients of thermal expansion of S13, along the conventional cell's axes to first order (left) and of its volume (right). The quasi-harmonic curve ends where its least free energy leaves the volumes in the fit, or at 1,000 K.

#### The quasi-harmonic approximation over volume

At each of these volumes the cell's shape and the atoms were relaxed in the static potential, and the phonons were calculated again. Energies are in meV per atom, the static one being measured from the static minimum.

| Change (%) | Volume (Å³/atom) | Static energy | Static pressure (GPa) | Lowest mode (THz) | Mean (THz) | Phonons' free energy at 0 K | 300 K | 600 K | 900 K | In the fit |
| --- | --- | --- | --- | --- | --- | --- | --- | --- | --- | --- |
| −3.5 | 28.378 | 2.54 | 0.836 | 0.11 | 5.976 | 37.07 | −24.35 | −163.67 | −342.02 | yes |
| −2.0 | 28.819 | 0.79 | 0.445 | 0.10 | 5.950 | 36.91 | −24.80 | −164.52 | −343.29 | yes |
| −1.0 | 29.114 | 0.19 | 0.211 | 0.10 | 5.933 | 36.80 | −25.11 | −165.11 | −344.15 | yes |
| 0.0 | 29.408 | 0.00 | 0.000 | 0.10 | 5.917 | 36.70 | −25.41 | −165.66 | −344.97 | yes |
| 1.0 | 29.702 | 0.17 | −0.185 | 0.10 | 5.901 | 36.61 | −25.72 | −166.25 | −345.84 | yes |
| 2.0 | 29.996 | 0.67 | −0.348 | 0.09 | 5.888 | 36.53 | −25.99 | −166.77 | −346.62 | yes |
| 3.5 | 30.437 | 1.92 | −0.553 | 0.09 | 5.871 | 36.42 | −26.38 | −167.52 | −347.73 | yes |
| 5.0 | 30.878 | 3.67 | −0.714 | 0.08 | 5.856 | 36.33 | −26.73 | −168.20 | −348.75 | yes |
| 7.0 | 31.466 | 6.59 | −0.862 | 0.07 | 5.840 | 36.23 | −27.16 | −169.03 | −349.98 | yes |
| 9.5 | 32.201 | 10.81 | −0.965 | 0.06 | 5.827 | 36.15 | −27.60 | −169.89 | −351.25 | yes |

The static energy is fitted by a third-order Birch–Murnaghan curve, which gives the calculated pressures within 0.03 GPa, and the phonons' free energy by a parabola, which misses it at 300 K by at most 0.026 meV per atom. Their sum F is least at the equilibrium volume. There B = V·∂²F/∂V², α = (∂s/∂V)/B with s the entropy, and Cp = Cv + T·V·B·α².

| T (K) | Volume (Å³/atom) | B (GPa) | α volume (10⁻⁶/K) | The same to first order | Cp (J/(K mol of atoms)) |
| --- | --- | --- | --- | --- | --- |
| 0 | 29.4784 | 19.5 | 0.0 | 0.0 | 0.000 |
| 50 | 29.4880 | 19.5 | 12.9 | 14.1 | 9.145 |
| 75 | 29.4985 | 19.4 | 16.4 | 17.8 | 12.906 |
| 100 | 29.5119 | 19.3 | 18.6 | 20.1 | 15.529 |
| 125 | 29.5262 | 19.2 | 20.1 | 21.6 | 17.409 |
| 150 | 29.5415 | 19.1 | 21.2 | 22.7 | 18.789 |
| 200 | 29.5740 | 18.9 | 22.7 | 24.2 | 20.630 |
| 250 | 29.6084 | 18.8 | 23.6 | 25.0 | 21.775 |
| 300 | 29.6438 | 18.6 | 24.2 | 25.5 | 22.541 |
| 350 | 29.6801 | 18.4 | 24.6 | 25.9 | 23.077 |
| 400 | 29.7164 | 18.2 | 25.0 | 26.1 | 23.468 |
| 450 | 29.7537 | 18.0 | 25.3 | 26.3 | 23.760 |
| 500 | 29.7919 | 17.9 | 25.5 | 26.4 | 23.985 |
| 600 | 29.8684 | 17.5 | 25.9 | 26.6 | 24.304 |
| 700 | 29.9458 | 17.1 | 26.2 | 26.7 | 24.516 |
| 800 | 30.0251 | 16.8 | 26.5 | 26.8 | 24.665 |
| 900 | 30.1054 | 16.5 | 26.8 | 26.9 | 24.777 |
| 1000 | 30.1866 | 16.1 | 27.0 | 26.9 | 24.864 |

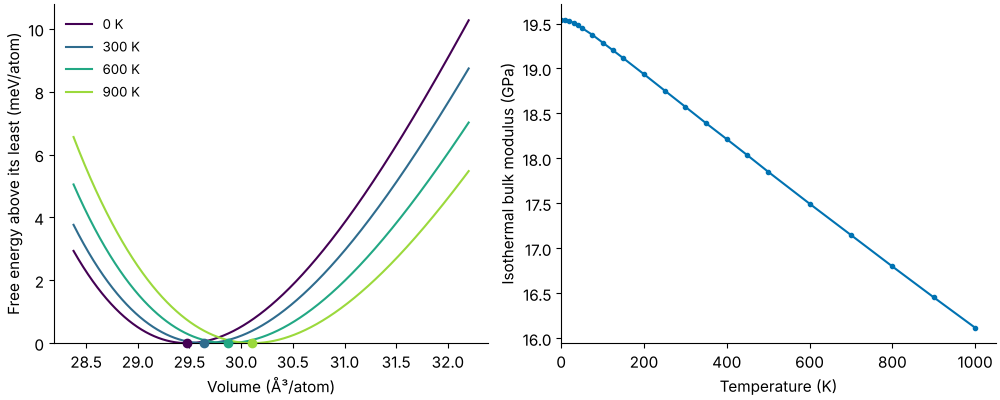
The fitted quasi-harmonic free energy of S13 against volume, each curve measured from its own lowest value, with a dot on each minimum that lies inside the range (left). The bulk modulus is the curvature at the minimum (right).

#### Error bars

The first-order calculation was repeated with a supercell of 616 atoms, a mesh of 8×6×4 and strains of ±1.0%. Its lowest mode is 0.13 THz. At 300 K the two runs give the following.

| Run | α along a (10⁻⁶/K) | along b | along c | α volume | γ = αBV/Cv | Static B (GPa) | Cp (J/(K mol of atoms)) | Entropy (J/(K mol of atoms)) |
| --- | --- | --- | --- | --- | --- | --- | --- | --- |
| Main | 4.95 | 7.16 | 13.12 | 25.52 | 0.40 | 19.80 | 22.56 | 36.15 |
| Repeated | 4.85 | 6.73 | 13.40 | 25.29 | 0.39 | 19.81 | 22.56 | 36.15 |

The fit over volume was repeated without an outer volume.

| Fit | B (GPa) | α volume (10⁻⁶/K) |
| --- | --- | --- |
| All volumes | 18.57 | 24.19 |
| Without the smallest | 18.80 | 24.37 |
| Without the largest | 18.47 | 24.30 |

| Value | Source | Arithmetic | Change |
| --- | --- | --- | --- |
| Volume expansion, first order (10⁻⁶/K) | supercell, mesh and strain | 25.29 − 25.52 | −0.23 |
| Volume expansion, first order (10⁻⁶/K) | the two theories | 24.19 − 25.52 | −1.33 |
| Volume expansion, quasi-harmonic over volume (10⁻⁶/K) | the two theories | 25.52 − 24.19 | 1.33 |
| Volume expansion, quasi-harmonic over volume (10⁻⁶/K) | the fit's range | 24.37 − 24.19 | 0.18 |
| Grüneisen parameter, αBV/Cv | supercell, mesh and strain | 0.39 − 0.40 | −0.01 |
| Grüneisen parameter, αBV/Cv | the two theories | −1.33 × 0.0156, which is BV/Cv in 10⁶ K | −0.02 |
| Cp (J/(K mol of atoms)) | supercell, mesh and strain | 22.56 − 22.56 | 0.00 |
| Cp (J/(K mol of atoms)) | the expansion's bar | 2 × 1.35/25.52 × 0.08, which is Cp − Cv | 0.01 |
| Vibrational entropy (J/(K mol of atoms)) | supercell, mesh and strain | 36.15 − 36.15 | 0.00 |
| Static bulk modulus (GPa) | supercell, mesh and strain | 19.81 − 19.80 | 0.01 |
| Bulk modulus, quasi-harmonic over volume (GPa) | the fit's range | 18.80 − 18.57 | 0.23 |

A value's bar is the root of the sum of the squares of its changes, and at least one in the last place that is printed.

### The polymorph's values

| At 300 K | Value | Error bar | The bar covers |
| --- | --- | --- | --- |
| Volume expansion, first order (10⁻⁶/K) | 25.5 | ±1.3 | supercell, mesh and strain; the two theories |
| Volume expansion, quasi-harmonic over volume (10⁻⁶/K) | 24.2 | ±1.3 | the two theories; the fit's range |
| Grüneisen parameter, αBV/Cv | 0.40 | ±0.02 | supercell, mesh and strain; the two theories |
| Cp (J/(K mol of atoms)) | 22.56 | ±0.01 | supercell, mesh and strain; the expansion's bar |
| Vibrational entropy (J/(K mol of atoms)) | 36.15 | ±0.01 | supercell, mesh and strain |
| Static bulk modulus (GPa) | 19.8 | ±0.1 | supercell, mesh and strain |
| Bulk modulus, quasi-harmonic over volume (GPa) | 18.6 | ±0.2 | the fit's range |
| Cp (J/(g K)) | 0.222 | ±0.001 | supercell, mesh and strain; the expansion's bar |
| Debye temperature of the hot limit, from the mean square frequency (K) | 495 | not calculated | nothing |

The linear expansion of S13 at 300 K, to first order and in 10⁻⁶/K, is:

| Run | Along a | Along b | Along c | Least principal value | Middle | Greatest |
| --- | --- | --- | --- | --- | --- | --- |
| Main | 5.0 | 7.2 | 13.1 | 2.8 | 7.5 | 15.3 |
| Repeated with other settings | 4.8 | 6.7 | 13.4 | 2.2 | 7.4 | 15.7 |

No bar covers anharmonicity beyond the quasi-harmonic level or the functional's error. No separate long-range electric term is added to the phonons, so the splitting of longitudinal from transverse optical modes is missing at Γ and rough near it. Values above room temperature assume that the phase survives.

## Thermal conductivity of the lattice of polymorph S13

The phonons here are calculated in the learned interatomic potential that was used for the structure search.

Phonons carry heat in two ways. Each mode travels as a particle until it is scattered, which gives κ = Σ c·v·v·τ/V from its heat capacity c, group velocity v and lifetime τ. Where branches lie closer together than their widths, heat also passes between them like a wave. That second part, the coherence, comes from the terms of the Green–Kubo formula that join two different branches at one wave vector, each weighted by a Lorentzian of their difference in frequency with the sum of their widths. It is negligible in simple crystals, but its share grows with temperature, and it can dominate in large or soft cells. Both need the modes' widths, and so the cubic part of the energy.

### Polymorph S13

The structure (44 atoms in the primitive cell) is at rest in the potential, and its harmonic constants come from a supercell of 1540 atoms.

#### How anharmonic it is

Six supercells were drawn at each temperature from the harmonic phonons' own distribution of displacements, with zero-point motion and without modes under 0.3 THz. The measure is the rms of the force that the harmonic constants miss, over the rms of the whole force. The test's supercell is smaller than the phonons', and has harmonic constants of its own. Perturbation theory is taken here to be rough where that passes 0.4.

| T (K) | All atoms | N | Al | Te | Ta |
| --- | --- | --- | --- | --- | --- |
| 100 | 0.169 | 0.155 | 0.188 | 0.158 | 0.174 |
| 300 | 0.220 | 0.198 | 0.225 | 0.246 | 0.193 |
| 600 | 0.289 | 0.277 | 0.291 | 0.305 | 0.263 |

#### Third-order force constants

Each atom of the primitive cell was moved by ±0.03 Å along each axis, together with each atom within 6.81 Å of it, in a supercell of 176 atoms. That took 69,624 supercells. From the force F on a third atom, Φ = −[F(+,+) − F(+,−) − F(−,+) + F(−,−)]/(4h²), where h is the step. The constants were kept for the 41,594 ordered sets of three atoms, the first in the primitive cell, that all lie within that range of one another. They should not depend on the order of the three, and averaging over the orders changed them by 0.80%. They should also sum to zero over any one atom, since moving the whole crystal costs nothing. The cut-off breaks that rule slightly, and restoring it changed them by 0.97%.

#### Widths

A mode decays into two others, or merges with one, at a rate given by the golden rule, and its width is that rate over 2π. The sum runs over a mesh of 105 wave vectors, of which 53 are distinct, with tetrahedra for the conservation of energy. Natural isotopes add a width that doesn't depend on temperature. Widths here are full widths in THz, and a lifetime is τ = 1/(2π × width). These are the optical modes at Γ. The rule fails for a mode that is wider than its frequency, and overstates the isotopes' width in a flat branch. No separate long-range electric term is added to the phonons, so the splitting of longitudinal from transverse optical modes is missing at Γ and rough near it.

| Mode | THz | Width at 100 K | 300 K | 600 K | From isotopes | Lifetime at 300 K (ps) |
| --- | --- | --- | --- | --- | --- | --- |
| 4 | 0.75 | 0.0047 | 0.0152 | 0.0306 | 0.0001 | 10.4 |
| 5 | 0.86 | 0.0034 | 0.0109 | 0.0220 | 0.0001 | 14.5 |
| 6 | 0.89 | 0.0055 | 0.0184 | 0.0373 | 0.0002 | 8.58 |
| 7 | 0.96 | 0.0041 | 0.0134 | 0.0270 | 0.0001 | 11.8 |
| 8 | 0.99 | 0.0037 | 0.0124 | 0.0253 | 0.0004 | 12.5 |
| 9 | 1.08 | 0.0072 | 0.0235 | 0.0475 | 0.0005 | 6.63 |
| 10 | 1.18 | 0.0096 | 0.0314 | 0.0633 | 0.0005 | 5.00 |
| 11 | 1.28 | 0.0084 | 0.0271 | 0.0546 | 0.0007 | 5.72 |
| 12 | 1.35 | 0.0089 | 0.0295 | 0.0596 | 0.0006 | 5.30 |
| 13 | 1.43 | 0.0080 | 0.0268 | 0.0542 | 0.0003 | 5.88 |
| 14 | 1.46 | 0.0061 | 0.0201 | 0.0407 | 0.0004 | 7.77 |
| 15 | 1.51 | 0.0080 | 0.0263 | 0.0532 | 0.0006 | 5.92 |
| 16 | 1.56 | 0.0052 | 0.0164 | 0.0331 | 0.0008 | 9.26 |
| 17 | 1.62 | 0.0048 | 0.0159 | 0.0321 | 0.0005 | 9.73 |
| 18 | 1.65 | 0.0073 | 0.0235 | 0.0475 | 0.0005 | 6.63 |
| 19 | 1.70 | 0.0049 | 0.0166 | 0.0337 | 0.0007 | 9.22 |
| 20 | 1.74 | 0.0066 | 0.0212 | 0.0428 | 0.0005 | 7.32 |
| 21 | 1.80 | 0.0060 | 0.0199 | 0.0402 | 0.0005 | 7.81 |
| 22 | 1.84 | 0.0084 | 0.0275 | 0.0556 | 0.0005 | 5.68 |
| 23 | 1.87 | 0.0061 | 0.0205 | 0.0418 | 0.0002 | 7.66 |
| 24 | 1.95 | 0.0090 | 0.0301 | 0.0609 | 0.0010 | 5.13 |
| 25 | 1.98 | 0.0115 | 0.0369 | 0.0745 | 0.0003 | 4.28 |
| 26 | 2.05 | 0.0045 | 0.0150 | 0.0304 | 0.0011 | 9.88 |
| 27 | 2.15 | 0.0063 | 0.0207 | 0.0420 | 0.0017 | 7.09 |
| 28 | 2.17 | 0.0115 | 0.0388 | 0.0789 | 0.0013 | 3.96 |
| 29 | 2.18 | 0.0087 | 0.0286 | 0.0578 | 0.0006 | 5.46 |
| 30 | 2.25 | 0.0101 | 0.0331 | 0.0669 | 0.0011 | 4.65 |
| 31 | 2.30 | 0.0062 | 0.0211 | 0.0428 | 0.0009 | 7.24 |
| 32 | 2.32 | 0.0068 | 0.0232 | 0.0470 | 0.0009 | 6.62 |
| 33 | 2.37 | 0.0061 | 0.0199 | 0.0403 | 0.0007 | 7.73 |
| 34 | 2.40 | 0.0107 | 0.0354 | 0.0716 | 0.0014 | 4.33 |
| 35 | 2.43 | 0.0079 | 0.0258 | 0.0521 | 0.0020 | 5.74 |
| 36 | 2.45 | 0.0163 | 0.0504 | 0.1012 | 0.0015 | 3.07 |
| 37 | 2.49 | 0.0154 | 0.0485 | 0.0977 | 0.0013 | 3.19 |
| 38 | 2.54 | 0.0117 | 0.0365 | 0.0734 | 0.0018 | 4.15 |
| 39 | 2.58 | 0.0081 | 0.0264 | 0.0533 | 0.0032 | 5.39 |
| 40 | 2.66 | 0.0095 | 0.0310 | 0.0627 | 0.0006 | 5.03 |
| 41 | 2.68 | 0.0097 | 0.0311 | 0.0626 | 0.0015 | 4.88 |
| 42 | 2.73 | 0.0108 | 0.0345 | 0.0697 | 0.0017 | 4.39 |
| 43 | 2.75 | 0.0094 | 0.0301 | 0.0608 | 0.0007 | 5.16 |
| 44 | 2.82 | 0.0089 | 0.0296 | 0.0600 | 0.0015 | 5.12 |
| 45 | 2.88 | 0.0070 | 0.0230 | 0.0465 | 0.0015 | 6.51 |
| 46 | 2.92 | 0.0112 | 0.0357 | 0.0719 | 0.0011 | 4.32 |
| 47 | 2.99 | 0.0230 | 0.0811 | 0.1653 | 0.0047 | 1.85 |
| 48 | 3.05 | 0.0284 | 0.0960 | 0.1946 | 0.0017 | 1.63 |
| 49 | 3.15 | 0.0120 | 0.0459 | 0.0948 | 0.0045 | 3.16 |
| 50 | 3.22 | 0.0131 | 0.0417 | 0.0840 | 0.0007 | 3.75 |
| 51 | 3.24 | 0.0148 | 0.0494 | 0.1001 | 0.0022 | 3.08 |
| 52 | 3.27 | 0.0208 | 0.0675 | 0.1362 | 0.0008 | 2.33 |
| 53 | 3.37 | 0.0112 | 0.0374 | 0.0759 | 0.0001 | 4.25 |
| 54 | 3.41 | 0.0112 | 0.0380 | 0.0776 | 0.0036 | 3.82 |
| 55 | 3.44 | 0.0126 | 0.0433 | 0.0881 | 0.0025 | 3.48 |
| 56 | 3.53 | 0.0167 | 0.0534 | 0.1078 | 0.0039 | 2.78 |
| 57 | 3.56 | 0.0258 | 0.0808 | 0.1625 | 0.0018 | 1.93 |
| 58 | 3.59 | 0.0204 | 0.0638 | 0.1282 | 0.0020 | 2.42 |
| 59 | 3.64 | 0.0114 | 0.0378 | 0.0767 | 0.0075 | 3.52 |
| 60 | 3.70 | 0.0197 | 0.0636 | 0.1289 | 0.0028 | 2.40 |
| 61 | 3.72 | 0.0148 | 0.0515 | 0.1057 | 0.0066 | 2.74 |
| 62 | 3.75 | 0.0266 | 0.0814 | 0.1635 | 0.0092 | 1.76 |
| 63 | 3.89 | 0.0163 | 0.0512 | 0.1031 | 0.0010 | 3.05 |
| 64 | 3.96 | 0.0215 | 0.0648 | 0.1298 | 0.0087 | 2.17 |
| 65 | 3.98 | 0.0214 | 0.0667 | 0.1342 | 0.0137 | 1.98 |
| 66 | 4.00 | 0.0126 | 0.0388 | 0.0779 | 0.0110 | 3.20 |
| 67 | 4.06 | 0.0185 | 0.0577 | 0.1160 | 0.0012 | 2.71 |
| 68 | 4.11 | 0.0196 | 0.0589 | 0.1179 | 0.0080 | 2.38 |
| 69 | 4.18 | 0.0222 | 0.0671 | 0.1346 | 0.0039 | 2.24 |
| 70 | 4.28 | 0.0301 | 0.0887 | 0.1773 | 0.0008 | 1.78 |
| 71 | 4.31 | 0.0204 | 0.0679 | 0.1379 | 0.0046 | 2.19 |
| 72 | 4.39 | 0.0313 | 0.0922 | 0.1848 | 0.0186 | 1.44 |
| 73 | 4.54 | 0.0268 | 0.0784 | 0.1566 | 0.0000 | 2.03 |
| 74 | 4.68 | 0.0122 | 0.0361 | 0.0722 | 0.0313 | 2.36 |
| 75 | 4.74 | 0.0163 | 0.0480 | 0.0959 | 0.0058 | 2.96 |
| 76 | 4.76 | 0.0188 | 0.0543 | 0.1083 | 0.0036 | 2.75 |
| 77 | 4.88 | 0.0215 | 0.0645 | 0.1293 | 0.0033 | 2.35 |
| 78 | 5.13 | 0.0277 | 0.0792 | 0.1578 | 0.0025 | 1.95 |
| 79 | 5.31 | 0.0126 | 0.0365 | 0.0728 | 0.0000 | 4.36 |
| 80 | 5.35 | 0.0170 | 0.0569 | 0.1157 | 0.0319 | 1.79 |
| 81 | 5.35 | 0.0217 | 0.0723 | 0.1469 | 0.1845 | 0.620 |
| 82 | 5.38 | 0.0202 | 0.0566 | 0.1126 | 0.0242 | 1.97 |
| 83 | 5.51 | 0.0128 | 0.0375 | 0.0750 | 0.0094 | 3.39 |
| 84 | 5.56 | 0.0285 | 0.0849 | 0.1701 | 0.0000 | 1.88 |
| 85 | 5.69 | 0.0478 | 0.1790 | 0.3681 | 0.0008 | 0.885 |
| 86 | 5.77 | 0.0289 | 0.0816 | 0.1623 | 0.0070 | 1.80 |
| 87 | 5.82 | 0.0493 | 0.1514 | 0.3057 | 0.0013 | 1.04 |
| 88 | 5.91 | 0.0304 | 0.0843 | 0.1676 | 0.0000 | 1.89 |
| 89 | 6.14 | 0.0381 | 0.1325 | 0.2765 | 0.0051 | 1.16 |
| 90 | 6.19 | 0.0521 | 0.1403 | 0.2779 | 0.2340 | 0.425 |
| 91 | 6.27 | 0.0306 | 0.1129 | 0.2354 | 0.0008 | 1.40 |
| 92 | 6.38 | 0.0252 | 0.0693 | 0.1376 | 0.0106 | 1.99 |
| 93 | 6.63 | 0.0174 | 0.0482 | 0.0956 | 0.0924 | 1.13 |
| 94 | 7.07 | 0.0242 | 0.0840 | 0.1721 | 0.0014 | 1.86 |
| 95 | 7.15 | 0.0199 | 0.0698 | 0.1435 | 0.0047 | 2.14 |
| 96 | 7.30 | 0.0294 | 0.1073 | 0.2211 | 0.0051 | 1.42 |
| 97 | 7.82 | 0.0331 | 0.2602 | 0.6050 | 0.0042 | 0.602 |
| 98 | 7.90 | 0.0385 | 0.1343 | 0.2752 | 0.0087 | 1.11 |
| 99 | 7.93 | 0.0330 | 0.1051 | 0.2128 | 0.0310 | 1.17 |
| 100 | 8.03 | 0.0478 | 0.3264 | 0.7527 | 0.0002 | 0.487 |
| 101 | 8.33 | 0.0216 | 0.1079 | 0.2382 | 0.0002 | 1.47 |
| 102 | 8.44 | 0.0287 | 0.1114 | 0.2359 | 0.0007 | 1.42 |
| 103 | 8.89 | 0.2042 | 0.5057 | 0.9966 | 0.0000 | 0.315 |
| 104 | 8.94 | 0.0658 | 0.2146 | 0.4340 | 0.0093 | 0.711 |
| 105 | 8.99 | 0.0204 | 0.0610 | 0.1224 | 0.0006 | 2.58 |
| 106 | 9.02 | 0.0297 | 0.0889 | 0.1785 | 0.0006 | 1.78 |
| 107 | 9.12 | 0.0359 | 0.1017 | 0.2024 | 0.0004 | 1.56 |
| 108 | 9.29 | 0.0354 | 0.1108 | 0.2269 | 0.0001 | 1.43 |
| 109 | 9.55 | 0.0430 | 0.1161 | 0.2307 | 0.0000 | 1.37 |
| 110 | 9.71 | 0.0365 | 0.0950 | 0.1873 | 0.0075 | 1.55 |
| 111 | 9.79 | 0.0469 | 0.1228 | 0.2431 | 0.0001 | 1.30 |
| 112 | 9.94 | 0.0384 | 0.1018 | 0.2009 | 0.0017 | 1.54 |
| 113 | 9.95 | 0.1512 | 0.4068 | 0.8029 | 0.0006 | 0.391 |
| 114 | 9.97 | 0.0325 | 0.0857 | 0.1691 | 0.0028 | 1.80 |
| 115 | 10.21 | 0.0306 | 0.0767 | 0.1502 | 0.0007 | 2.06 |
| 116 | 10.32 | 0.0165 | 0.0432 | 0.0851 | 0.0030 | 3.44 |
| 117 | 10.52 | 0.0276 | 0.0689 | 0.1348 | 0.0006 | 2.29 |
| 118 | 10.82 | 0.0885 | 0.2052 | 0.3976 | 0.0000 | 0.775 |
| 119 | 10.99 | 0.0184 | 0.0440 | 0.0855 | 0.0009 | 3.55 |
| 120 | 11.04 | 0.0521 | 0.1178 | 0.2274 | 0.0003 | 1.35 |
| 121 | 11.17 | 0.0633 | 0.1430 | 0.2757 | 0.0005 | 1.11 |
| 122 | 11.34 | 0.0574 | 0.1311 | 0.2533 | 0.0001 | 1.21 |
| 123 | 15.58 | 0.0377 | 0.0694 | 0.1303 | 0.0000 | 2.29 |
| 124 | 16.15 | 0.4574 | 0.7745 | 1.4128 | 0.0000 | 0.205 |
| 125 | 18.10 | 0.0149 | 0.0403 | 0.0805 | 0.0412 | 1.95 |
| 126 | 19.01 | 0.0365 | 0.0682 | 0.1264 | 0.0000 | 2.33 |
| 127 | 19.95 | 0.0070 | 0.0172 | 0.0335 | 0.0315 | 3.26 |
| 128 | 20.40 | 0.0114 | 0.0276 | 0.0532 | 0.0200 | 3.34 |
| 129 | 23.49 | 0.0077 | 0.0210 | 0.0427 | 0.1071 | 1.24 |
| 130 | 24.30 | 0.0170 | 0.0386 | 0.0749 | 0.0437 | 1.93 |
| 131 | 27.60 | 0.0153 | 0.0294 | 0.0533 | the rule fails | none |
| 132 | 28.02 | 0.0043 | 0.0089 | 0.0165 | 0.0583 | 2.37 |

Over the whole mesh at 300 K, with the branches numbered by frequency and the means weighted by heat capacity:

| Branch | Mean THz | Heat capacity (kJ/(m³ K)) | Mean speed (km/s) | Mean width (THz) | Particle conductivity (mW/(m K)) |
| --- | --- | --- | --- | --- | --- |
| 1 | 0.53 | 10.6 | 0.903 | 0.0089 | 131.3 |
| 2 | 0.64 | 10.6 | 0.877 | 0.0095 | 127.5 |
| 3 | 0.76 | 10.6 | 0.804 | 0.0112 | 108.8 |
| 4 | 0.85 | 10.7 | 0.657 | 0.0134 | 38.8 |
| 5 | 0.92 | 10.7 | 0.576 | 0.0134 | 28.4 |
| 6 | 1.01 | 10.6 | 0.312 | 0.0164 | 4.4 |
| 7 | 1.06 | 10.6 | 0.279 | 0.0179 | 3.8 |
| 8 | 1.12 | 10.6 | 0.312 | 0.0188 | 4.3 |
| 9 | 1.19 | 10.6 | 0.328 | 0.0218 | 3.7 |
| 10 | 1.26 | 10.6 | 0.301 | 0.0269 | 3.0 |
| 11 | 1.33 | 10.6 | 0.432 | 0.0252 | 7.2 |
| 12 | 1.40 | 10.6 | 0.270 | 0.0234 | 2.4 |
| 13 | 1.46 | 10.6 | 0.249 | 0.0231 | 2.1 |
| 14 | 1.51 | 10.6 | 0.197 | 0.0212 | 1.3 |
| 15 | 1.56 | 10.6 | 0.231 | 0.0216 | 1.8 |
| 16 | 1.61 | 10.6 | 0.203 | 0.0203 | 1.5 |
| 17 | 1.66 | 10.6 | 0.223 | 0.0234 | 1.5 |
| 18 | 1.71 | 10.6 | 0.292 | 0.0223 | 3.4 |
| 19 | 1.77 | 10.6 | 0.348 | 0.0247 | 4.2 |
| 20 | 1.81 | 10.6 | 0.381 | 0.0261 | 5.8 |
| 21 | 1.87 | 10.6 | 0.324 | 0.0249 | 3.8 |
| 22 | 1.93 | 10.6 | 0.324 | 0.0265 | 3.7 |
| 23 | 1.99 | 10.6 | 0.314 | 0.0265 | 3.4 |
| 24 | 2.03 | 10.6 | 0.321 | 0.0299 | 3.2 |
| 25 | 2.08 | 10.6 | 0.259 | 0.0331 | 1.7 |
| 26 | 2.11 | 10.6 | 0.250 | 0.0282 | 1.7 |
| 27 | 2.15 | 10.6 | 0.254 | 0.0319 | 1.5 |
| 28 | 2.20 | 10.6 | 0.308 | 0.0295 | 2.4 |
| 29 | 2.23 | 10.6 | 0.284 | 0.0310 | 2.0 |
| 30 | 2.27 | 10.6 | 0.295 | 0.0309 | 2.2 |
| 31 | 2.31 | 10.5 | 0.318 | 0.0318 | 2.7 |
| 32 | 2.35 | 10.5 | 0.293 | 0.0313 | 2.0 |
| 33 | 2.39 | 10.5 | 0.236 | 0.0319 | 1.3 |
| 34 | 2.43 | 10.5 | 0.224 | 0.0305 | 1.2 |
| 35 | 2.46 | 10.5 | 0.207 | 0.0299 | 1.2 |
| 36 | 2.50 | 10.5 | 0.228 | 0.0313 | 1.3 |
| 37 | 2.53 | 10.5 | 0.208 | 0.0331 | 1.0 |
| 38 | 2.57 | 10.5 | 0.259 | 0.0340 | 1.7 |
| 39 | 2.61 | 10.5 | 0.334 | 0.0324 | 3.1 |
| 40 | 2.66 | 10.5 | 0.293 | 0.0309 | 2.9 |
| 41 | 2.72 | 10.5 | 0.182 | 0.0378 | 0.6 |
| 42 | 2.77 | 10.5 | 0.263 | 0.0423 | 1.3 |
| 43 | 2.82 | 10.5 | 0.335 | 0.0363 | 2.5 |
| 44 | 2.86 | 10.5 | 0.290 | 0.0345 | 1.9 |
| 45 | 2.92 | 10.5 | 0.211 | 0.0347 | 1.0 |
| 46 | 2.95 | 10.5 | 0.194 | 0.0359 | 0.7 |
| 47 | 3.01 | 10.5 | 0.212 | 0.0432 | 0.8 |
| 48 | 3.06 | 10.5 | 0.260 | 0.0532 | 1.1 |
| 49 | 3.14 | 10.4 | 0.272 | 0.0644 | 1.2 |
| 50 | 3.19 | 10.4 | 0.229 | 0.0596 | 0.6 |
| 51 | 3.25 | 10.4 | 0.252 | 0.0491 | 1.1 |
| 52 | 3.30 | 10.4 | 0.177 | 0.0507 | 0.4 |
| 53 | 3.35 | 10.4 | 0.185 | 0.0492 | 0.5 |
| 54 | 3.40 | 10.4 | 0.122 | 0.0470 | 0.2 |
| 55 | 3.45 | 10.4 | 0.108 | 0.0563 | 0.2 |
| 56 | 3.49 | 10.4 | 0.138 | 0.0595 | 0.3 |
| 57 | 3.52 | 10.4 | 0.163 | 0.0616 | 0.3 |
| 58 | 3.55 | 10.4 | 0.179 | 0.0653 | 0.5 |
| 59 | 3.61 | 10.4 | 0.127 | 0.0530 | 0.2 |
| 60 | 3.66 | 10.4 | 0.138 | 0.0621 | 0.3 |
| 61 | 3.73 | 10.4 | 0.173 | 0.0688 | 0.3 |
| 62 | 3.78 | 10.4 | 0.125 | 0.0690 | 0.2 |
| 63 | 3.86 | 10.3 | 0.117 | 0.0661 | 0.2 |
| 64 | 3.92 | 10.3 | 0.203 | 0.0656 | 0.5 |
| 65 | 3.96 | 10.3 | 0.177 | 0.0701 | 0.3 |
| 66 | 3.98 | 10.3 | 0.130 | 0.0808 | 0.1 |
| 67 | 4.04 | 10.3 | 0.230 | 0.0618 | 0.6 |
| 68 | 4.09 | 10.3 | 0.151 | 0.0672 | 0.2 |
| 69 | 4.15 | 10.3 | 0.300 | 0.0742 | 1.0 |
| 70 | 4.26 | 10.3 | 0.155 | 0.1225 | 0.2 |
| 71 | 4.34 | 10.3 | 0.143 | 0.0680 | 0.2 |
| 72 | 4.40 | 10.2 | 0.067 | 0.0898 | 0.0 |
| 73 | 4.49 | 10.2 | 0.169 | 0.0799 | 0.2 |
| 74 | 4.64 | 10.2 | 0.177 | 0.0606 | 0.4 |
| 75 | 4.71 | 10.2 | 0.056 | 0.0969 | 0.0 |
| 76 | 4.83 | 10.2 | 0.220 | 0.0708 | 0.5 |
| 77 | 4.92 | 10.1 | 0.179 | 0.0673 | 0.3 |
| 78 | 5.12 | 10.1 | 0.056 | 0.0916 | 0.0 |
| 79 | 5.29 | 10.1 | 0.081 | 0.1434 | 0.0 |
| 80 | 5.34 | 10.0 | 0.032 | 0.1580 | 0.0 |
| 81 | 5.35 | 10.0 | 0.024 | 0.2301 | 0.0 |
| 82 | 5.41 | 10.0 | 0.119 | 0.0910 | 0.1 |
| 83 | 5.50 | 10.0 | 0.022 | 0.1056 | 0.0 |
| 84 | 5.53 | 10.0 | 0.057 | 0.0842 | 0.0 |
| 85 | 5.69 | 10.0 | 0.019 | 0.1525 | 0.0 |
| 86 | 5.74 | 10.0 | 0.119 | 0.1304 | 0.1 |
| 87 | 5.81 | 9.9 | 0.058 | 0.1306 | 0.0 |
| 88 | 5.96 | 9.9 | 0.194 | 0.1043 | 0.3 |
| 89 | 6.14 | 9.9 | 0.032 | 0.1451 | 0.0 |
| 90 | 6.20 | 9.8 | 0.077 | 0.2993 | 0.0 |
| 91 | 6.30 | 9.8 | 0.281 | 0.1201 | 0.5 |
| 92 | 6.45 | 9.8 | 0.338 | 0.1027 | 1.0 |
| 93 | 6.60 | 9.7 | 0.117 | 0.1126 | 0.1 |
| 94 | 7.02 | 9.6 | 0.185 | 0.0890 | 0.2 |
| 95 | 7.16 | 9.6 | 0.055 | 0.0881 | 0.0 |
| 96 | 7.28 | 9.5 | 0.085 | 0.0902 | 0.1 |
| 97 | 7.82 | 9.4 | 0.032 | 0.2032 | 0.0 |
| 98 | 7.88 | 9.4 | 0.093 | 0.1379 | 0.0 |
| 99 | 7.93 | 9.3 | 0.063 | 0.1533 | 0.0 |
| 100 | 8.09 | 9.3 | 0.473 | 0.1492 | 1.1 |
| 101 | 8.27 | 9.2 | 0.351 | 0.1061 | 0.7 |
| 102 | 8.55 | 9.1 | 0.380 | 0.1039 | 0.9 |
| 103 | 8.84 | 9.1 | 0.201 | 0.3895 | 0.1 |
| 104 | 8.94 | 9.0 | 0.056 | 0.2126 | 0.0 |
| 105 | 8.99 | 9.0 | 0.169 | 0.0906 | 0.2 |
| 106 | 9.12 | 9.0 | 0.229 | 0.0795 | 0.7 |
| 107 | 9.25 | 8.9 | 0.343 | 0.0909 | 0.8 |
| 108 | 9.44 | 8.9 | 0.456 | 0.1032 | 1.4 |
| 109 | 9.58 | 8.8 | 0.242 | 0.1021 | 0.3 |
| 110 | 9.67 | 8.8 | 0.224 | 0.0944 | 0.3 |
| 111 | 9.76 | 8.7 | 0.169 | 0.1033 | 0.2 |
| 112 | 9.92 | 8.7 | 0.121 | 0.1438 | 0.1 |
| 113 | 9.97 | 8.7 | 0.137 | 0.1306 | 0.1 |
| 114 | 10.08 | 8.6 | 0.335 | 0.0913 | 0.9 |
| 115 | 10.25 | 8.6 | 0.365 | 0.0794 | 1.2 |
| 116 | 10.35 | 8.5 | 0.244 | 0.0646 | 0.6 |
| 117 | 10.51 | 8.5 | 0.304 | 0.0970 | 0.5 |
| 118 | 10.68 | 8.4 | 0.437 | 0.1350 | 0.8 |
| 119 | 10.82 | 8.4 | 0.699 | 0.0669 | 3.6 |
| 120 | 10.95 | 8.3 | 0.269 | 0.1313 | 0.3 |
| 121 | 11.05 | 8.3 | 0.391 | 0.1269 | 0.6 |
| 122 | 11.18 | 8.2 | 0.513 | 0.1156 | 1.3 |
| 123 | 15.66 | 6.5 | 0.317 | 0.1581 | 0.3 |
| 124 | 16.03 | 6.3 | 0.439 | 0.4594 | 0.2 |
| 125 | 18.16 | 5.5 | 0.208 | 0.1419 | 0.2 |
| 126 | 18.95 | 5.2 | 0.194 | 0.1403 | 0.1 |
| 127 | 20.00 | 4.8 | 0.176 | 0.1400 | 0.1 |
| 128 | 20.31 | 4.7 | 0.315 | 0.1291 | 0.5 |
| 129 | 23.47 | 3.7 | 0.078 | 0.2564 | 0.0 |
| 130 | 24.22 | 3.5 | 0.333 | 0.0916 | 0.4 |
| 131 | 27.59 | 2.6 | 0.042 | the rule fails | 0.0 |
| 132 | 27.94 | 2.5 | 0.328 | 0.0801 | 0.4 |

The heat capacity comes to 1.27 MJ/(m³ K), and the last column to 0.572 W/(m K). The mean mode moves at 0.24 km/s and has a width of 0.077 THz, against a mean spacing between branches of 28.05/132 = 0.21 THz. Weighted by the particle conductivity, the median speed is 1.31 km/s, the median lifetime 25 ps and the median mean free path 38 nm.

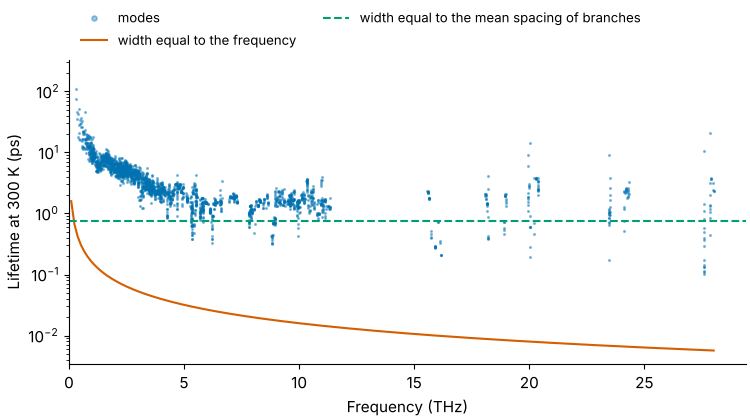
The lifetimes at 300 K of 2,500 modes of S13, picked at random from the mesh's distinct wave vectors. Modes below the dashed line overlap their neighbours, as do some above it where branches crowd. Below the solid line a mode would hardly oscillate, and none of those drawn lies there. The short lifetimes in flat branches from 27.6 THz up are probably artefacts of the rule for isotopes, which fails there.

#### The conductivity

Conductivities are in W/(m K). x, y and z are the Cartesian axes in which the conventional cell's unit vectors are a = (1.000, 0.000, 0.000), b = (0.010, 1.000, 0.000), c = (0.138, 0.074, 0.988).

| T (K) | xx | yy | zz | yz | xz | xy | Mean as particles | Mean between branches | Mean in total | Width ÷ frequency, capped at 100%, mean by heat capacity |
| --- | --- | --- | --- | --- | --- | --- | --- | --- | --- | --- |
| 50 | 6.606 | 2.184 | 2.740 | −1.113 | −0.343 | 0.101 | 3.824 | 0.019 | 3.844 | 0.2% |
| 100 | 3.176 | 0.971 | 1.228 | −0.486 | −0.142 | 0.042 | 1.742 | 0.050 | 1.792 | 0.4% |
| 150 | 2.179 | 0.646 | 0.820 | −0.320 | −0.090 | 0.027 | 1.143 | 0.072 | 1.215 | 0.7% |
| 200 | 1.703 | 0.497 | 0.632 | −0.243 | −0.065 | 0.019 | 0.855 | 0.089 | 0.944 | 0.9% |
| 300 | 1.236 | 0.358 | 0.454 | −0.170 | −0.042 | 0.013 | 0.572 | 0.111 | 0.683 | 1.4% |
| 400 | 1.004 | 0.294 | 0.371 | −0.134 | −0.031 | 0.009 | 0.430 | 0.126 | 0.556 | 1.8% |
| 500 | 0.865 | 0.258 | 0.324 | −0.113 | −0.025 | 0.007 | 0.345 | 0.137 | 0.482 | 2.3% |
| 600 | 0.771 | 0.236 | 0.294 | −0.099 | −0.020 | 0.006 | 0.289 | 0.145 | 0.434 | 2.7% |
| 750 | 0.677 | 0.217 | 0.266 | −0.085 | −0.016 | 0.004 | 0.232 | 0.155 | 0.387 | 3.4% |
| 900 | 0.613 | 0.206 | 0.249 | −0.076 | −0.013 | 0.004 | 0.194 | 0.163 | 0.356 | 4.1% |

At 300 K the principal values are 0.230, 0.580 and 1.24, and the terms between branches give 16% of the mean. From 300 to 600 K the mean goes as T to the power −0.65, where particles with a classical heat capacity would give −1. The value at 50 K hangs on few modes, and is the least sure.

With the heat capacity C, the mean conductivity gives the diffusivity κ/C, which sets how fast a change of temperature spreads, and the effusivity √(κC), which sets how much heat a surface takes up.

| T (K) | κ (W/(m K)) | C (MJ/(m³ K)) | Diffusivity (mm²/s) | Effusivity (W √s/(m² K)) |
| --- | --- | --- | --- | --- |
| 100 | 1.79 | 0.875 | 2.05 | 1250 |
| 300 | 0.683 | 1.27 | 0.538 | 930 |
| 600 | 0.434 | 1.36 | 0.318 | 770 |

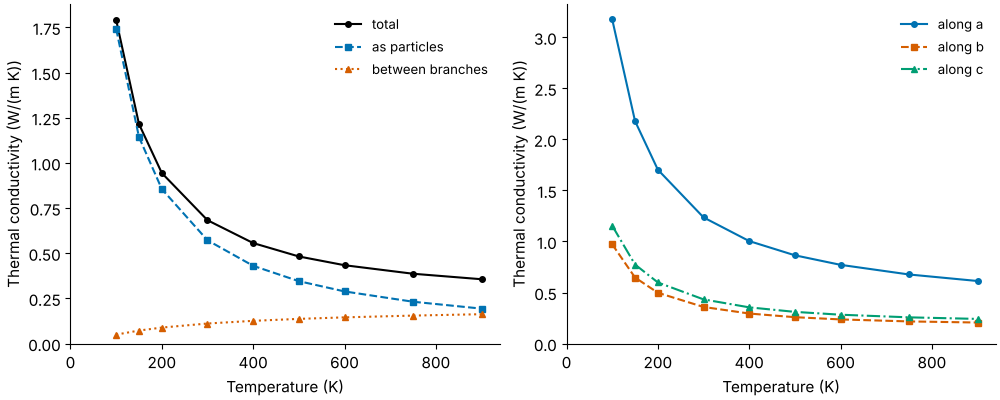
The lattice's thermal conductivity of S13, from the first run (on a mesh, with Lorentzian lines), as the mean over directions with its two parts (left), and in total along the conventional cell's axes (right).

#### Which phonons carry it

| Frequency (THz) | Particle conductivity at 300 K (mW/(m K)) |
| --- | --- |
| 0.00 to 1.40 | 462.8 |
| 1.40 to 2.81 | 68.1 |
| 2.81 to 4.21 | 17.2 |
| 4.21 to 5.61 | 2.2 |
| 5.61 to 7.01 | 2.2 |
| 7.01 to 8.42 | 2.1 |
| 8.42 to 9.82 | 4.8 |
| 9.82 to 11.22 | 9.6 |
| 11.22 to 12.63 | 0.5 |
| 12.63 to 14.03 | 0.0 |
| 14.03 to 15.43 | 0.0 |
| 15.43 to 16.84 | 0.6 |
| 16.84 to 18.24 | 0.2 |
| 18.24 to 19.64 | 0.1 |
| 19.64 to 21.04 | 0.7 |
| 21.04 to 22.45 | 0.0 |
| 22.45 to 23.85 | 0.0 |
| 23.85 to 25.25 | 0.4 |
| 25.25 to 26.66 | 0.0 |
| 26.66 to 28.06 | 0.4 |

| Mean free path up to (nm) | Share of the particle conductivity |
| --- | --- |
| 0.24 | 0.2% |
| 0.48 | 1.0% |
| 0.96 | 3.8% |
| 1.9 | 9.5% |
| 3.9 | 17.1% |
| 7.7 | 25.3% |
| 15 | 33.7% |
| 31 | 44.3% |
| 62 | 62.1% |
| 124 | 76.7% |

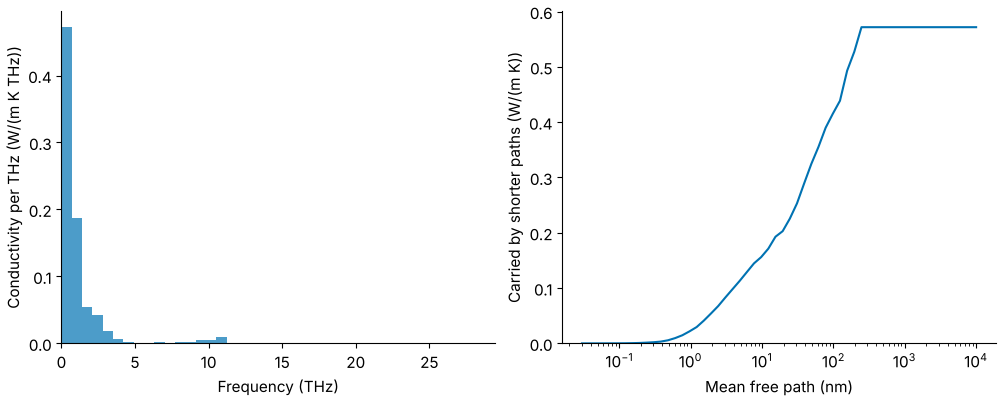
Which phonons of S13 carry the particle part of the conductivity at 300 K, by frequency (left) and accumulated over mean free path (right). Half of it comes from under 0.6 THz, and half from paths shorter than 38 nm.

Walls a distance L apart add a rate of about v/L to each mode. This is the mean conductivity with them, taking the terms between branches as unchanged, beside that of an isotopically pure crystal.

| T (K) | Large crystal | L = 10 nm | L = 30 nm | L = 100 nm | L = 1,000 nm | No isotopes |
| --- | --- | --- | --- | --- | --- | --- |
| 100 | 1.79 | 0.341 | 0.561 | 0.884 | 1.52 | 1.84 |
| 300 | 0.683 | 0.301 | 0.397 | 0.511 | 0.651 | 0.693 |
| 600 | 0.434 | 0.273 | 0.325 | 0.377 | 0.425 | 0.440 |

#### Convergence

At 300 K, as means over directions in W/(m K):

| Run | Wave vectors | Range of the constants (Å) | As particles | Between branches | Total |
| --- | --- | --- | --- | --- | --- |
| Main | 105 | 6.81 | 0.572 | 0.111 | 0.683 |
| Coarser mesh | 45 | 6.81 | 0.441 | 0.113 | 0.555 |
| Coarser mesh and shorter range | 45 | 5.59 | 0.445 | 0.113 | 0.558 |

The runs' differences give an error bar on the mean at 300 K. Where the finer mesh gives more, what a mesh misses is taken to go as its spacing.

| Source | Arithmetic | Change (W/(m K)) |
| --- | --- | --- |
| Mesh, carried on to an endless one | (0.683 − 0.555)/(∛(105/45) − 1) | 0.392 |
| Range of the constants | 0.558 − 0.555 | 0.003 |

The root of the sum of their squares is 0.392 W/(m K).

A finite mesh misses the longest sound waves, and relaxation times treat collisions that keep the crystal momentum as if they resisted the flow. Both tend to make the value too low, and leaving out four-phonon scattering and defects makes it too high.

### The polymorph's values

At 300 K the mean is 0.7 ± 0.4 W/(m K). That bar is the mean's alone, and covers the mesh and the range of the third-order constants, but those constants weren't tested against DFT for S13. It doesn't cover the harmonic supercell's size, four-phonon scattering, the shift of frequencies with temperature or defects, which may matter more.

At 300 K S13 conducts 1.24, 0.359 and 0.433 W/(m K) along its conventional axes a, b and c. Half of its particle part comes from mean free paths under 38 nm, and grains of 30 nm would bring the mean down to 0.397 W/(m K).

In S13 a coarser mesh changes the value at 300 K by −19%, so it isn't converged to better than that. No separate long-range electric term is added to the phonons, so the splitting of longitudinal from transverse optical modes is missing at Γ and rough near it. The values are for a perfect crystal, and assume that the phase survives at each temperature.



## Powder patterns and thermal motion of polymorph S13

DFT here is VASP in r²SCAN+rVV10.

The phonons here are calculated in the learned interatomic potential that was used for the structure search.

A powder pattern is how a laboratory would recognise the phase. The lines' places follow from the cell by Bragg's law, λ = 2d sin θ, and their strengths from the structure factor F = Σ f·exp(−2π² g·U·g)·exp(2πi g·r), summed over the atoms. Here g is the reciprocal vector of length 1/d, r an atom's place, U its tensor of mean square displacements, and f its scattering strength. For X-rays f starts at the atomic number and falls with sin θ/λ, and for neutrons it's a fixed length, which doesn't grow with the atomic number. Both come from standard tables for neutral, natural atoms. The wavelength is set to λ = 1.5406 Å (copper Kα₁) throughout.

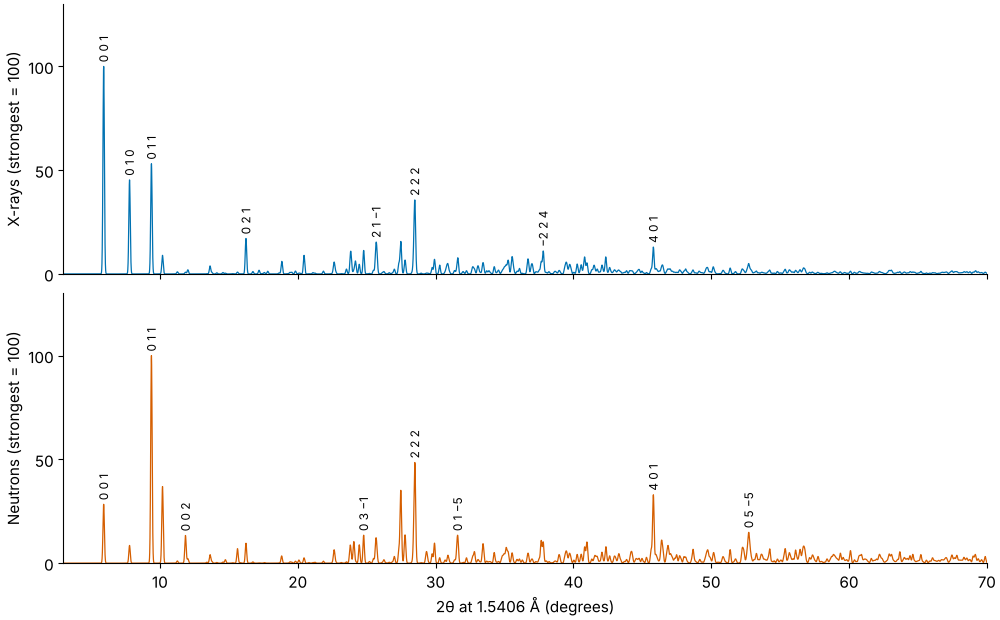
The calculated powder pattern of S13, for X-rays (top) and neutrons (bottom). Lines are given a full width of 0.12°, and some strong peaks are labelled, in the conventional cell of S13, by the reflection that adds the most at their top.

### Polymorph S13

DFT's static cell, in P1, has a = 7.901, b = 11.345 and c = 15.035 Å, with α = 85.2°, β = 82.4° and γ = 89.8°. The thermal strain comes from the learned potential's phonons in twelve strained cells. To first order it is the elastic compliance times Σ E·γ/V, where E is a mode's energy with its zero-point part, γ its Grüneisen tensor and V the volume. At 300 K that gives 0.19%, 0.23% and 0.44% along a, b and c. The cell then has a = 7.916, b = 11.372 and c = 15.100 Å, with α = 85.2°, β = 82.5° and γ = 89.9°, which is 0.9% larger in volume. The fractional coordinates are left as DFT's.

#### Thermal motion

An atom of mass m has U = Σ E·e·e*/(m·ω²), averaged over the mesh's wave vectors and summed over the branches, where E is a mode's energy with its zero-point part and e the atom's part of its eigenvector. These come from the learned potential's harmonic phonons, on a mesh of 10×8×6. A finite mesh misses a little of the longest waves' motion. At 300 K the distinct sites have the following, in Å², with B = 8π²U for the mean.

| Element and Wyckoff letter | x | y | z | Least U | Middle | Greatest | Mean U | B |
| --- | --- | --- | --- | --- | --- | --- | --- | --- |
| N a | 0.9503 | 0.5433 | 0.7757 | 0.0066 | 0.0083 | 0.0183 | 0.0111 | 0.87 |
| N a | 0.5991 | 0.0706 | 0.2201 | 0.0121 | 0.0161 | 0.0179 | 0.0154 | 1.21 |
| N a | 0.5008 | 0.5492 | 0.7766 | 0.0068 | 0.0081 | 0.0186 | 0.0112 | 0.88 |
| N a | 0.1292 | 0.0737 | 0.2146 | 0.0109 | 0.0157 | 0.0179 | 0.0148 | 1.17 |
| Al a | 0.2477 | 0.2402 | 0.6917 | 0.0109 | 0.0125 | 0.0179 | 0.0138 | 1.09 |
| Al a | 0.3216 | 0.7796 | 0.3849 | 0.0102 | 0.0120 | 0.0205 | 0.0142 | 1.12 |
| Al a | 0.6121 | 0.2219 | 0.1714 | 0.0105 | 0.0111 | 0.0223 | 0.0147 | 1.16 |
| Al a | 0.1332 | 0.9309 | 0.1717 | 0.0130 | 0.0134 | 0.0161 | 0.0142 | 1.12 |
| Al a | 0.5738 | 0.0836 | 0.3396 | 0.0115 | 0.0124 | 0.0169 | 0.0136 | 1.07 |
| Al a | 0.7493 | 0.2257 | 0.6882 | 0.0115 | 0.0156 | 0.0186 | 0.0152 | 1.20 |
| Al a | 0.8281 | 0.7977 | 0.3735 | 0.0109 | 0.0122 | 0.0216 | 0.0149 | 1.18 |
| Al a | 0.1523 | 0.1800 | 0.1172 | 0.0110 | 0.0124 | 0.0207 | 0.0147 | 1.16 |
| Al a | 0.6023 | 0.9351 | 0.1679 | 0.0125 | 0.0140 | 0.0171 | 0.0145 | 1.15 |
| Al a | 0.1123 | 0.1045 | 0.3301 | 0.0123 | 0.0132 | 0.0150 | 0.0135 | 1.06 |
| Te a | 0.8947 | 0.3156 | 0.0860 | 0.0090 | 0.0098 | 0.0471 | 0.0219 | 1.73 |
| Te a | 0.0495 | 0.6539 | 0.4382 | 0.0090 | 0.0102 | 0.0171 | 0.0121 | 0.96 |
| Te a | 0.6879 | 0.8732 | 0.8223 | 0.0123 | 0.0159 | 0.0250 | 0.0178 | 1.40 |
| Te a | 0.0139 | 0.0992 | 0.6641 | 0.0101 | 0.0141 | 0.0447 | 0.0230 | 1.81 |
| Te a | 0.2084 | 0.3166 | 0.8566 | 0.0086 | 0.0105 | 0.0142 | 0.0111 | 0.88 |
| Te a | 0.2588 | 0.7543 | 0.6431 | 0.0095 | 0.0099 | 0.0150 | 0.0115 | 0.91 |
| Te a | 0.3066 | 0.9904 | 0.4423 | 0.0113 | 0.0116 | 0.0180 | 0.0137 | 1.08 |
| Te a | 0.2167 | 0.0059 | 0.9978 | 0.0117 | 0.0221 | 0.0327 | 0.0222 | 1.75 |
| Te a | 0.2698 | 0.4545 | 0.6045 | 0.0083 | 0.0110 | 0.0122 | 0.0105 | 0.83 |
| Te a | 0.6740 | 0.6029 | 0.9901 | 0.0096 | 0.0119 | 0.0154 | 0.0123 | 0.97 |
| Te a | 0.5320 | 0.3163 | 0.3401 | 0.0139 | 0.0221 | 0.0234 | 0.0198 | 1.57 |
| Te a | 0.3611 | 0.7694 | 0.2087 | 0.0117 | 0.0133 | 0.0172 | 0.0141 | 1.11 |
| Te a | 0.3932 | 0.3394 | 0.0854 | 0.0087 | 0.0100 | 0.0275 | 0.0154 | 1.22 |
| Te a | 0.5718 | 0.6571 | 0.4386 | 0.0092 | 0.0102 | 0.0184 | 0.0126 | 0.99 |
| Te a | 0.1962 | 0.7764 | 0.8360 | 0.0111 | 0.0188 | 0.0319 | 0.0206 | 1.63 |
| Te a | 0.5006 | 0.1066 | 0.6516 | 0.0101 | 0.0145 | 0.0457 | 0.0234 | 1.85 |
| Te a | 0.7057 | 0.2730 | 0.8584 | 0.0111 | 0.0126 | 0.0165 | 0.0134 | 1.06 |
| Te a | 0.7626 | 0.7945 | 0.6364 | 0.0079 | 0.0107 | 0.0130 | 0.0105 | 0.83 |
| Te a | 0.8251 | 0.0151 | 0.4296 | 0.0103 | 0.0118 | 0.0201 | 0.0141 | 1.11 |
| Te a | 0.5713 | 0.9909 | 0.9953 | 0.0104 | 0.0221 | 0.0319 | 0.0215 | 1.69 |
| Te a | 0.7760 | 0.4228 | 0.5809 | 0.0105 | 0.0111 | 0.0160 | 0.0126 | 0.99 |
| Te a | 0.1738 | 0.5761 | 0.9713 | 0.0102 | 0.0106 | 0.0178 | 0.0128 | 1.01 |
| Te a | 0.1760 | 0.3238 | 0.3594 | 0.0133 | 0.0242 | 0.0395 | 0.0256 | 2.02 |
| Te a | 0.8621 | 0.7903 | 0.1939 | 0.0111 | 0.0167 | 0.0172 | 0.0150 | 1.19 |
| Ta a | 0.2251 | 0.5578 | 0.7782 | 0.0063 | 0.0078 | 0.0113 | 0.0085 | 0.67 |
| Ta a | 0.8976 | 0.4575 | 0.8985 | 0.0065 | 0.0076 | 0.0142 | 0.0094 | 0.75 |
| Ta a | 0.9603 | 0.5973 | 0.6443 | 0.0064 | 0.0076 | 0.0114 | 0.0085 | 0.67 |
| Ta a | 0.7214 | 0.6392 | 0.7995 | 0.0068 | 0.0073 | 0.0116 | 0.0085 | 0.67 |
| Ta a | 0.4949 | 0.4592 | 0.8987 | 0.0064 | 0.0075 | 0.0136 | 0.0092 | 0.72 |
| Ta a | 0.5576 | 0.5984 | 0.6443 | 0.0066 | 0.0075 | 0.0116 | 0.0086 | 0.68 |

| T (K) | Mean U of N | Mean U of Al | Mean U of Te | Mean U of Ta |
| --- | --- | --- | --- | --- |
| 0 | 0.0035 | 0.0029 | 0.0018 | 0.0010 |
| 100 | 0.0059 | 0.0058 | 0.0056 | 0.0031 |
| 200 | 0.0093 | 0.0099 | 0.0109 | 0.0059 |
| 300 | 0.0131 | 0.0143 | 0.0161 | 0.0088 |
| 400 | 0.0170 | 0.0188 | 0.0215 | 0.0117 |
| 600 | 0.0250 | 0.0279 | 0.0321 | 0.0174 |
| 900 | 0.0371 | 0.0417 | 0.0482 | 0.0261 |

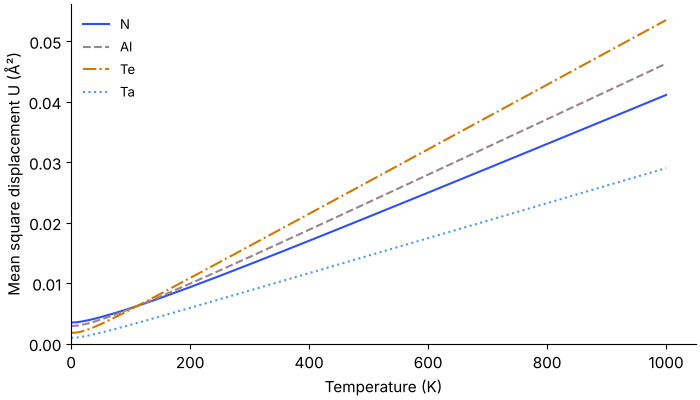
The harmonic mean square displacement along one direction in S13, averaged over directions and over each element's atoms. What remains at 0 K is zero-point motion.

#### The strongest X-ray line, worked through

For 0 0 1, d = 14.9181 Å, so 2θ = 5.92° and sin θ/λ = 0.0335 per Å. Each element's sum is over its atoms in the calculated cell of 44, and holds their phases and thermal factors.

| Element | f (electrons) | Sum, real part | Imaginary part |
| --- | --- | --- | --- |
| N | 6.89 | 0.733 | −0.016 |
| Al | 12.74 | −1.020 | 4.536 |
| Te | 51.50 | −0.391 | −1.821 |
| Ta | 72.40 | 0.856 | −4.697 |

Adding f times each sum gives |F| = 377.7 electrons. The line's strength is |F|² times the number of equivalent reflections, 2, times the Lorentz and polarisation factor (1 + cos²2θ)/(sin²θ·cos θ) = 747.1. Neutrons have the same form without the factor 1 + cos²2θ.

#### Lines

From 2θ = 3.1° to 70°, 288 distinct reflections reach 1% of the strongest for X-rays or for neutrons. These are the 150 strongest. Reflections that overlap are listed apart.

| h k l | d (Å) | 2θ (°) | Equivalents | X-ray F (electrons) | X-ray strength (strongest = 100) | Neutron F (fm) | Neutron strength (strongest = 100) |
| --- | --- | --- | --- | --- | --- | --- | --- |
| 0 0 1 | 14.9181 | 5.92 | 2 | 377.7 | 100.0 | 28.4 | 28.3 |
| 0 1 0 | 11.3305 | 7.80 | 2 | 335.3 | 45.3 | 20.5 | 8.5 |
| 0 1 1 | 9.4162 | 9.38 | 2 | 437.4 | 53.1 | 84.4 | 100.0 |
| 0 1 −1 | 8.6753 | 10.19 | 2 | 195.3 | 9.0 | 55.7 | 36.9 |
| 0 0 2 | 7.4591 | 11.86 | 2 | 69.5 | 0.8 | 38.9 | 13.3 |
| 1 0 1 | 7.3517 | 12.03 | 2 | 109.0 | 2.0 | 15.7 | 2.1 |
| 0 1 2 | 6.4883 | 13.64 | 2 | 165.6 | 3.6 | 23.3 | 3.6 |
| 0 2 0 | 5.6652 | 15.63 | 2 | 95.6 | 0.9 | 37.0 | 7.0 |
| 0 2 1 | 5.4520 | 16.24 | 2 | 432.8 | 17.1 | 45.0 | 9.6 |
| 0 2 2 | 4.7081 | 18.83 | 2 | 181.8 | 2.2 | 29.9 | 3.2 |
| 0 1 3 | 4.7027 | 18.85 | 2 | 242.8 | 4.0 | 9.5 | 0.3 |
| 0 2 −2 | 4.3377 | 20.46 | 2 | 397.7 | 9.0 | 29.1 | 2.5 |
| 2 0 0 | 3.9241 | 22.64 | 2 | 247.2 | 2.8 | 38.1 | 3.6 |
| 2 0 1 | 3.9229 | 22.65 | 2 | 235.9 | 2.6 | 32.1 | 2.5 |
| 0 3 0 | 3.7768 | 23.54 | 2 | 235.0 | 2.3 | 16.5 | 0.6 |
| 0 3 1 | 3.7376 | 23.79 | 2 | 159.4 | 1.1 | 47.1 | 5.0 |
| 0 0 4 | 3.7295 | 23.84 | 2 | 458.9 | 8.7 | 46.1 | 4.8 |
| 2 1 0 | 3.6976 | 24.05 | 2 | 133.4 | 0.7 | 45.8 | 4.6 |
| 2 −1 1 | 3.6919 | 24.09 | 2 | 155.2 | 1.0 | 54.2 | 6.5 |
| 2 0 −1 | 3.6788 | 24.17 | 2 | 240.4 | 2.3 | 8.7 | 0.2 |
| 2 0 2 | 3.6759 | 24.19 | 2 | 298.4 | 3.6 | 8.2 | 0.1 |
| 0 1 4 | 3.6354 | 24.47 | 2 | 333.6 | 4.3 | 63.4 | 8.6 |
| 0 3 −1 | 3.5895 | 24.78 | 2 | 340.0 | 4.4 | 72.6 | 11.0 |
| 0 2 −3 | 3.5892 | 24.79 | 2 | 426.3 | 6.9 | 34.7 | 2.5 |
| 0 3 2 | 3.4910 | 25.49 | 2 | 218.8 | 1.7 | 33.6 | 2.2 |
| 2 1 −1 | 3.4691 | 25.66 | 2 | 482.4 | 8.2 | 61.3 | 7.3 |
| 2 −1 2 | 3.4628 | 25.71 | 2 | 416.1 | 6.1 | 51.6 | 5.2 |
| 0 1 −4 | 3.4565 | 25.75 | 2 | 408.1 | 5.8 | 37.6 | 2.7 |
| 0 3 −2 | 3.2598 | 27.34 | 2 | 386.5 | 4.6 | 57.2 | 5.6 |
| 2 2 1 | 3.2453 | 27.46 | 2 | 399.5 | 4.9 | 81.9 | 11.5 |
| 0 2 4 | 3.2441 | 27.47 | 2 | 457.7 | 6.4 | 89.8 | 13.8 |
| 2 −2 0 | 3.2396 | 27.51 | 2 | 423.7 | 5.5 | 85.8 | 12.5 |
| 2 2 0 | 3.2121 | 27.75 | 2 | 233.0 | 1.6 | 49.8 | 4.2 |
| −2 1 2 | 3.2076 | 27.79 | 2 | 204.2 | 1.2 | 39.5 | 2.6 |
| 2 1 3 | 3.2074 | 27.79 | 2 | 216.7 | 1.4 | 42.2 | 3.0 |
| 2 −2 1 | 3.2054 | 27.81 | 2 | 302.3 | 2.7 | 55.2 | 5.1 |
| 0 3 3 | 3.1387 | 28.41 | 2 | 489.3 | 6.8 | 74.6 | 8.9 |
| 2 2 2 | 3.1316 | 28.48 | 2 | 737.5 | 15.4 | 100.5 | 16.1 |
| 2 1 −2 | 3.1307 | 28.49 | 2 | 323.7 | 3.0 | 78.9 | 9.9 |
| −2 2 1 | 3.1278 | 28.51 | 2 | 738.7 | 15.4 | 100.6 | 16.1 |
| 2 −1 3 | 3.1248 | 28.54 | 2 | 298.6 | 2.5 | 74.0 | 8.7 |
| 2 2 −1 | 3.0447 | 29.31 | 2 | 94.5 | 0.2 | 47.7 | 3.4 |
| 2 −2 2 | 3.0378 | 29.38 | 2 | 100.4 | 0.3 | 48.4 | 3.5 |
| 0 2 −4 | 3.0003 | 29.75 | 2 | 347.3 | 3.1 | 55.2 | 4.5 |
| 0 0 5 | 2.9836 | 29.92 | 2 | 524.8 | 7.0 | 81.4 | 9.6 |
| 0 1 5 | 2.9475 | 30.30 | 2 | 410.6 | 4.2 | 42.8 | 2.6 |
| 0 3 −3 | 2.8918 | 30.90 | 2 | 395.8 | 3.7 | 49.5 | 3.4 |
| 0 4 0 | 2.8326 | 31.56 | 2 | 328.5 | 2.5 | 73.1 | 7.0 |
| 0 1 −5 | 2.8268 | 31.63 | 2 | 503.5 | 5.7 | 84.1 | 9.3 |
| 0 3 4 | 2.7741 | 32.24 | 2 | 226.6 | 1.1 | 41.7 | 2.2 |
| 2 −3 0 | 2.7337 | 32.73 | 2 | 309.5 | 2.0 | 38.4 | 1.8 |
| 0 4 2 | 2.7260 | 32.83 | 2 | 314.2 | 2.1 | 65.0 | 5.2 |
| 2 3 0 | 2.7089 | 33.04 | 2 | 337.1 | 2.3 | 27.2 | 0.9 |
| 2 −3 1 | 2.7030 | 33.12 | 2 | 346.6 | 2.5 | 30.0 | 1.1 |
| 2 3 2 | 2.6792 | 33.42 | 2 | 386.2 | 3.0 | 68.1 | 5.5 |
| −2 3 1 | 2.6750 | 33.47 | 2 | 351.4 | 2.5 | 63.2 | 4.7 |
| 3 0 0 | 2.6160 | 34.25 | 2 | 335.1 | 2.1 | 57.9 | 3.8 |
| 3 1 1 | 2.5706 | 34.87 | 2 | 289.1 | 1.5 | 48.6 | 2.6 |
| 3 −1 1 | 2.5640 | 34.97 | 2 | 281.3 | 1.4 | 49.0 | 2.6 |
| 0 2 −5 | 2.5521 | 35.14 | 2 | 338.3 | 2.1 | 69.1 | 5.1 |
| 2 0 −4 | 2.5429 | 35.27 | 2 | 356.7 | 2.3 | 34.1 | 1.2 |
| 2 0 5 | 2.5399 | 35.31 | 2 | 380.4 | 2.6 | 35.3 | 1.3 |
| 2 2 −3 | 2.5258 | 35.51 | 2 | 455.4 | 3.7 | 35.6 | 1.3 |
| 3 1 2 | 2.5227 | 35.56 | 2 | 394.9 | 2.7 | 53.1 | 3.0 |
| 2 −2 4 | 2.5206 | 35.59 | 2 | 452.3 | 3.6 | 34.6 | 1.3 |
| 2 1 −4 | 2.4480 | 36.68 | 2 | 490.8 | 4.0 | 42.0 | 1.8 |
| 2 −1 5 | 2.4440 | 36.74 | 2 | 508.7 | 4.2 | 47.4 | 2.2 |
| 2 3 −2 | 2.4312 | 36.94 | 2 | 445.9 | 3.2 | 36.1 | 1.3 |
| 2 −3 3 | 2.4258 | 37.03 | 2 | 483.8 | 3.8 | 40.0 | 1.6 |
| 3 2 1 | 2.3952 | 37.52 | 2 | 335.1 | 1.8 | 46.1 | 2.0 |
| 0 1 −6 | 2.3865 | 37.66 | 2 | 542.9 | 4.6 | 98.6 | 9.2 |
| 2 2 5 | 2.3773 | 37.81 | 2 | 488.1 | 3.7 | 63.9 | 3.8 |
| −2 2 4 | 2.3772 | 37.81 | 2 | 597.5 | 5.5 | 76.1 | 5.5 |
| 2 4 1 | 2.3110 | 38.94 | 2 | 288.1 | 1.2 | 58.3 | 3.0 |
| 2 −4 0 | 2.3067 | 39.02 | 2 | 230.5 | 0.8 | 50.2 | 2.2 |
| 2 4 0 | 2.2869 | 39.37 | 2 | 399.7 | 2.2 | 52.2 | 2.4 |
| 2 −4 1 | 2.2822 | 39.45 | 2 | 384.0 | 2.1 | 51.7 | 2.3 |
| 2 4 2 | 2.2807 | 39.48 | 2 | 400.0 | 2.2 | 49.7 | 2.1 |
| −2 4 1 | 2.2771 | 39.55 | 2 | 440.8 | 2.7 | 55.5 | 2.7 |
| 2 2 −4 | 2.2665 | 39.74 | 2 | 407.6 | 2.3 | 53.3 | 2.4 |
| 2 −2 5 | 2.2623 | 39.81 | 2 | 385.9 | 2.0 | 50.7 | 2.2 |
| 2 0 −5 | 2.2386 | 40.25 | 2 | 437.5 | 2.6 | 51.7 | 2.3 |
| 2 0 6 | 2.2362 | 40.30 | 2 | 439.6 | 2.6 | 51.4 | 2.2 |
| 0 5 2 | 2.2213 | 40.58 | 2 | 430.6 | 2.4 | 59.8 | 3.0 |
| 0 2 −6 | 2.2088 | 40.82 | 2 | 619.6 | 5.0 | 88.1 | 6.4 |
| 2 4 3 | 2.2020 | 40.95 | 2 | 430.9 | 2.4 | 79.0 | 5.1 |
| −2 4 2 | 2.1991 | 41.01 | 2 | 484.4 | 3.0 | 87.6 | 6.2 |
| 1 5 0 | 2.1719 | 41.55 | 2 | 380.0 | 1.8 | 50.8 | 2.1 |
| 0 3 6 | 2.1628 | 41.73 | 2 | 315.2 | 1.2 | 49.9 | 2.0 |
| 1 3 6 | 2.1453 | 42.08 | 2 | 431.3 | 2.2 | 59.0 | 2.7 |
| −2 2 5 | 2.1328 | 42.34 | 2 | 528.4 | 3.3 | 47.4 | 1.7 |
| 2 2 6 | 2.1325 | 42.35 | 2 | 534.9 | 3.4 | 46.6 | 1.7 |
| 0 5 3 | 2.1315 | 42.37 | 2 | 291.2 | 1.0 | 58.9 | 2.7 |
| 1 4 5 | 2.1186 | 42.64 | 2 | 390.5 | 1.8 | 51.5 | 2.0 |
| 2 4 −2 | 2.1029 | 42.98 | 2 | 378.2 | 1.6 | 61.5 | 2.8 |
| 2 −4 3 | 2.0986 | 43.07 | 2 | 313.5 | 1.1 | 53.5 | 2.1 |
| 2 3 −4 | 2.0496 | 44.15 | 2 | 260.0 | 0.7 | 69.6 | 3.5 |
| 2 −3 5 | 2.0457 | 44.24 | 2 | 282.0 | 0.9 | 75.5 | 4.1 |
| 0 5 4 | 2.0140 | 44.97 | 2 | 355.9 | 1.3 | 56.7 | 2.2 |
| 0 3 −6 | 2.0002 | 45.30 | 2 | 246.9 | 0.6 | 60.3 | 2.5 |
| 2 0 −6 | 1.9864 | 45.63 | 2 | 315.5 | 1.0 | 65.5 | 2.9 |
| −2 1 6 | 1.9812 | 45.76 | 2 | 449.5 | 2.0 | 89.4 | 5.4 |
| 2 1 7 | 1.9799 | 45.79 | 2 | 461.5 | 2.1 | 91.7 | 5.6 |
| 4 0 1 | 1.9789 | 45.82 | 2 | 955.8 | 9.1 | 185.9 | 23.2 |
| 2 4 5 | 1.9567 | 46.37 | 2 | 347.0 | 1.2 | 69.7 | 3.2 |
| −2 4 4 | 1.9553 | 46.40 | 2 | 298.8 | 0.9 | 61.9 | 2.5 |
| 2 5 0 | 1.9547 | 46.42 | 2 | 227.4 | 0.5 | 68.3 | 3.1 |
| 0 4 6 | 1.9526 | 46.47 | 2 | 509.6 | 2.5 | 51.8 | 1.8 |
| 2 −5 1 | 1.9511 | 46.51 | 2 | 276.5 | 0.7 | 77.1 | 3.9 |
| 0 2 −7 | 1.9411 | 46.76 | 2 | 211.3 | 0.4 | 60.0 | 2.3 |
| 4 1 2 | 1.9370 | 46.87 | 2 | 328.6 | 1.0 | 77.7 | 3.9 |
| 4 −1 0 | 1.9362 | 46.89 | 2 | 259.4 | 0.6 | 70.4 | 3.2 |
| 2 −5 2 | 1.9009 | 47.81 | 2 | 343.6 | 1.1 | 56.3 | 2.0 |
| 0 6 0 | 1.8884 | 48.15 | 2 | 483.5 | 2.1 | 57.7 | 2.1 |
| 0 6 2 | 1.8688 | 48.69 | 2 | 355.4 | 1.1 | 84.4 | 4.3 |
| 2 4 −4 | 1.8350 | 49.64 | 2 | 459.4 | 1.8 | 67.6 | 2.7 |
| 2 −4 5 | 1.8316 | 49.74 | 2 | 444.4 | 1.6 | 65.7 | 2.5 |
| 2 5 −2 | 1.8299 | 49.79 | 2 | 238.4 | 0.5 | 62.1 | 2.2 |
| 0 6 3 | 1.8173 | 50.16 | 2 | 431.0 | 1.5 | 59.2 | 2.0 |
| 0 1 −8 | 1.8155 | 50.21 | 2 | 298.6 | 0.7 | 69.1 | 2.7 |
| 0 6 −2 | 1.7948 | 50.83 | 2 | 347.0 | 0.9 | 61.2 | 2.1 |
| 0 4 7 | 1.7770 | 51.38 | 2 | 379.5 | 1.1 | 75.0 | 3.1 |
| 2 5 5 | 1.7496 | 52.24 | 2 | 234.2 | 0.4 | 63.2 | 2.1 |
| −2 5 4 | 1.7481 | 52.29 | 2 | 242.5 | 0.4 | 65.8 | 2.3 |
| 0 6 4 | 1.7455 | 52.37 | 2 | 388.7 | 1.1 | 90.0 | 4.3 |
| −4 1 3 | 1.7384 | 52.60 | 2 | 330.7 | 0.8 | 62.9 | 2.1 |
| 0 5 −5 | 1.7351 | 52.71 | 2 | 444.7 | 1.4 | 77.8 | 3.2 |
| −2 2 7 | 1.7340 | 52.75 | 2 | 248.9 | 0.4 | 65.1 | 2.2 |
| 2 2 8 | 1.7334 | 52.77 | 2 | 289.8 | 0.6 | 71.4 | 2.7 |
| 4 −3 2 | 1.7314 | 52.84 | 2 | 261.0 | 0.5 | 67.9 | 2.4 |
| 0 6 −3 | 1.7177 | 53.29 | 2 | 371.3 | 1.0 | 83.3 | 3.6 |
| 2 3 −6 | 1.7079 | 53.62 | 2 | 285.2 | 0.6 | 73.0 | 2.8 |
| 2 −3 7 | 1.7052 | 53.71 | 2 | 248.3 | 0.4 | 68.5 | 2.4 |
| 4 2 5 | 1.6895 | 54.25 | 2 | 251.1 | 0.4 | 66.9 | 2.3 |
| −4 2 3 | 1.6893 | 54.26 | 2 | 276.0 | 0.5 | 70.6 | 2.5 |
| 0 0 9 | 1.6576 | 55.38 | 2 | 490.3 | 1.6 | 99.4 | 4.8 |
| 4 0 −4 | 1.6500 | 55.66 | 2 | 392.5 | 1.0 | 71.1 | 2.5 |
| 4 0 6 | 1.6483 | 55.72 | 2 | 385.0 | 0.9 | 67.7 | 2.2 |
| 0 4 −7 | 1.6375 | 56.12 | 2 | 440.3 | 1.2 | 99.2 | 4.7 |
| 4 3 −2 | 1.6349 | 56.22 | 2 | 342.5 | 0.7 | 66.5 | 2.1 |
| 0 2 9 | 1.6286 | 56.46 | 2 | 476.6 | 1.4 | 105.3 | 5.3 |
| 4 1 −4 | 1.6224 | 56.69 | 2 | 407.1 | 1.0 | 77.9 | 2.9 |
| 4 −1 6 | 1.6199 | 56.79 | 2 | 403.4 | 1.0 | 76.6 | 2.8 |
| 0 7 −1 | 1.5947 | 57.77 | 2 | 270.4 | 0.4 | 75.0 | 2.6 |
| 4 3 6 | 1.5383 | 60.10 | 2 | 271.2 | 0.4 | 72.5 | 2.3 |
| 4 1 −5 | 1.5245 | 60.70 | 2 | 295.3 | 0.5 | 69.1 | 2.0 |
| 4 −1 7 | 1.5222 | 60.80 | 2 | 343.1 | 0.6 | 77.5 | 2.5 |
| 4 2 −5 | 1.4753 | 62.95 | 2 | 441.9 | 1.0 | 75.8 | 2.3 |
| 0 7 −4 | 1.4408 | 64.64 | 2 | 307.4 | 0.4 | 80.6 | 2.5 |
| 0 3 10 | 1.4296 | 65.21 | 2 | 250.2 | 0.3 | 75.8 | 2.2 |

### Limits

Texture, absorption, anomalous scattering and diffuse scattering are left out. No separate long-range electric term is added to the phonons, so the splitting of longitudinal from transverse optical modes is missing at Γ and rough near it.



Further known sources of error: the mesh of k-points or wave vectors.

## Local structure and the atoms' vibrations of polymorph S13

The phonons here are calculated in the learned interatomic potential that was used for the structure search.

Total scattering and X-ray absorption fine structure see distances between atoms, blurred by vibration. Neighbours tend to move together, so the blur is less than their separate motions would give. For two atoms joined by the unit vector d, the mean square relative displacement is σ² = d·U₁·d + d·U₂·d − 2⟨(d·u₁)(d·u₂)⟩, where U is an atom's own mean square displacement and the last term is summed over all the phonons with their phases.

### Polymorph S13

The phonons are the learned potential's, from a supercell of 1540 atoms and a mesh of 10×8×6 wave vectors. Distances are those of its static structure, with no thermal expansion.

#### Near contacts

Each row is a set of contacts that symmetry makes equal, in the first shell of its two elements. Two elements are listed if their shortest distance is within 1.25 times the larger of their nearest-neighbour distances. A shell ends at the widest gap in their distances that begins within 1.35 times the shortest. σ² is in Å². The last column is the share of the two atoms' separate motion at 300 K that their moving together removes.

| Pair | Length (Å) | In the primitive cell | σ² at 20 K | σ² at 100 K | σ² at 200 K | σ² at 300 K | σ² at 450 K | σ² at 600 K | Correlation |
| --- | --- | --- | --- | --- | --- | --- | --- | --- | --- |
| Al–N | 1.777 | 1 | 0.0022 | 0.0022 | 0.0023 | 0.0024 | 0.0027 | 0.0031 | 93% |
| Al–N | 1.784 | 1 | 0.0022 | 0.0022 | 0.0023 | 0.0024 | 0.0027 | 0.0032 | 91% |
| Al–N | 1.787 | 1 | 0.0023 | 0.0023 | 0.0023 | 0.0025 | 0.0028 | 0.0033 | 92% |
| Al–N | 1.798 | 1 | 0.0024 | 0.0024 | 0.0024 | 0.0026 | 0.0029 | 0.0034 | 91% |
| Al–N | 1.806 | 1 | 0.0024 | 0.0024 | 0.0025 | 0.0026 | 0.0030 | 0.0035 | 90% |
| Al–N | 1.806 | 1 | 0.0024 | 0.0024 | 0.0025 | 0.0026 | 0.0030 | 0.0035 | 88% |
| Ta–N | 2.002 | 1 | 0.0022 | 0.0022 | 0.0025 | 0.0029 | 0.0036 | 0.0045 | 82% |
| Ta–N | 2.011 | 1 | 0.0022 | 0.0023 | 0.0026 | 0.0030 | 0.0038 | 0.0047 | 81% |
| Ta–N | 2.014 | 1 | 0.0022 | 0.0023 | 0.0025 | 0.0029 | 0.0037 | 0.0046 | 82% |
| Ta–N | 2.014 | 1 | 0.0022 | 0.0023 | 0.0026 | 0.0030 | 0.0038 | 0.0047 | 81% |
| Ta–N | 2.096 | 1 | 0.0023 | 0.0023 | 0.0026 | 0.0029 | 0.0037 | 0.0045 | 84% |
| Ta–N | 2.105 | 1 | 0.0023 | 0.0024 | 0.0026 | 0.0030 | 0.0037 | 0.0046 | 83% |
| Ta–N | 2.202 | 1 | 0.0029 | 0.0031 | 0.0039 | 0.0049 | 0.0065 | 0.0083 | 64% |
| Ta–N | 2.208 | 1 | 0.0029 | 0.0031 | 0.0038 | 0.0047 | 0.0064 | 0.0081 | 65% |
| Al–Te | 2.526 | 1 | 0.0022 | 0.0023 | 0.0028 | 0.0035 | 0.0048 | 0.0062 | 85% |
| Al–Te | 2.529 | 1 | 0.0023 | 0.0024 | 0.0028 | 0.0036 | 0.0049 | 0.0064 | 86% |
| Al–Te | 2.529 | 1 | 0.0023 | 0.0023 | 0.0028 | 0.0036 | 0.0049 | 0.0063 | 86% |
| Al–Te | 2.531 | 1 | 0.0023 | 0.0023 | 0.0028 | 0.0036 | 0.0049 | 0.0063 | 84% |
| Al–Te | 2.569 | 1 | 0.0023 | 0.0025 | 0.0030 | 0.0039 | 0.0053 | 0.0068 | 82% |
| Al–Te | 2.573 | 1 | 0.0024 | 0.0025 | 0.0030 | 0.0039 | 0.0054 | 0.0069 | 82% |
| Al–Te | 2.581 | 1 | 0.0024 | 0.0025 | 0.0032 | 0.0042 | 0.0058 | 0.0075 | 80% |
| Al–Te | 2.583 | 1 | 0.0024 | 0.0025 | 0.0032 | 0.0042 | 0.0058 | 0.0075 | 84% |
| Al–Te | 2.591 | 1 | 0.0024 | 0.0026 | 0.0033 | 0.0042 | 0.0058 | 0.0076 | 89% |
| Al–Te | 2.591 | 1 | 0.0025 | 0.0026 | 0.0032 | 0.0042 | 0.0058 | 0.0075 | 81% |
| Al–Te | 2.596 | 1 | 0.0025 | 0.0027 | 0.0034 | 0.0044 | 0.0062 | 0.0080 | 79% |
| Al–Te | 2.598 | 1 | 0.0025 | 0.0026 | 0.0033 | 0.0043 | 0.0060 | 0.0078 | 81% |
| Al–Te | 2.599 | 1 | 0.0025 | 0.0027 | 0.0034 | 0.0045 | 0.0062 | 0.0081 | 81% |
| Al–Te | 2.602 | 1 | 0.0024 | 0.0026 | 0.0033 | 0.0043 | 0.0059 | 0.0077 | 82% |
| Al–Te | 2.610 | 1 | 0.0024 | 0.0026 | 0.0034 | 0.0044 | 0.0061 | 0.0079 | 86% |
| Al–Te | 2.611 | 1 | 0.0025 | 0.0026 | 0.0033 | 0.0043 | 0.0060 | 0.0078 | 81% |
| Al–Te | 2.615 | 1 | 0.0026 | 0.0028 | 0.0037 | 0.0048 | 0.0067 | 0.0088 | 83% |
| Al–Te | 2.618 | 1 | 0.0027 | 0.0029 | 0.0038 | 0.0050 | 0.0069 | 0.0090 | 86% |
| Al–Te | 2.626 | 1 | 0.0025 | 0.0027 | 0.0035 | 0.0047 | 0.0065 | 0.0085 | 83% |
| Al–Te | 2.631 | 1 | 0.0027 | 0.0028 | 0.0037 | 0.0049 | 0.0068 | 0.0088 | 85% |
| Al–Te | 2.631 | 1 | 0.0025 | 0.0027 | 0.0036 | 0.0047 | 0.0066 | 0.0085 | 82% |
| Al–Te | 2.636 | 1 | 0.0026 | 0.0028 | 0.0037 | 0.0049 | 0.0068 | 0.0089 | 82% |
| Al–Te | 2.639 | 1 | 0.0026 | 0.0028 | 0.0037 | 0.0048 | 0.0068 | 0.0088 | 84% |
| Al–Te | 2.651 | 1 | 0.0027 | 0.0030 | 0.0040 | 0.0053 | 0.0075 | 0.0097 | 87% |
| Al–Te | 2.651 | 1 | 0.0027 | 0.0029 | 0.0038 | 0.0051 | 0.0072 | 0.0093 | 83% |
| Al–Te | 2.651 | 1 | 0.0027 | 0.0030 | 0.0040 | 0.0053 | 0.0075 | 0.0098 | 81% |
| Al–Te | 2.654 | 1 | 0.0027 | 0.0030 | 0.0039 | 0.0052 | 0.0073 | 0.0096 | 79% |
| Al–Te | 2.661 | 1 | 0.0027 | 0.0030 | 0.0039 | 0.0052 | 0.0074 | 0.0096 | 78% |
| Al–Te | 2.662 | 1 | 0.0028 | 0.0031 | 0.0041 | 0.0054 | 0.0077 | 0.0100 | 82% |
| Al–Te | 2.672 | 1 | 0.0028 | 0.0031 | 0.0041 | 0.0055 | 0.0078 | 0.0101 | 80% |
| Al–Te | 2.676 | 1 | 0.0029 | 0.0032 | 0.0043 | 0.0058 | 0.0081 | 0.0106 | 83% |
| Al–Te | 2.682 | 1 | 0.0028 | 0.0031 | 0.0042 | 0.0056 | 0.0079 | 0.0103 | 77% |
| Al–Te | 2.781 | 1 | 0.0036 | 0.0043 | 0.0064 | 0.0088 | 0.0128 | 0.0168 | 76% |
| Al–Te | 2.819 | 1 | 0.0040 | 0.0049 | 0.0074 | 0.0104 | 0.0152 | 0.0200 | 74% |
| Te–Te | 2.765 | 1 | 0.0015 | 0.0018 | 0.0027 | 0.0038 | 0.0056 | 0.0073 | 94% |
| Te–Te | 2.774 | 1 | 0.0015 | 0.0017 | 0.0026 | 0.0037 | 0.0054 | 0.0071 | 92% |
| Te–Te | 2.893 | 1 | 0.0023 | 0.0042 | 0.0074 | 0.0109 | 0.0162 | 0.0215 | 72% |
| Te–Te | 2.899 | 1 | 0.0024 | 0.0045 | 0.0080 | 0.0118 | 0.0175 | 0.0233 | 73% |
| Te–Te | 2.950 | 1 | 0.0021 | 0.0032 | 0.0056 | 0.0082 | 0.0121 | 0.0160 | 71% |
| Te–Te | 2.998 | 1 | 0.0027 | 0.0050 | 0.0092 | 0.0135 | 0.0201 | 0.0267 | 56% |
| Ta–Te | 2.669 | 1 | 0.0012 | 0.0014 | 0.0020 | 0.0028 | 0.0041 | 0.0054 | 88% |
| Ta–Te | 2.716 | 1 | 0.0013 | 0.0017 | 0.0027 | 0.0038 | 0.0055 | 0.0073 | 85% |
| Ta–Te | 2.723 | 1 | 0.0012 | 0.0014 | 0.0022 | 0.0031 | 0.0044 | 0.0059 | 87% |
| Ta–Te | 2.727 | 1 | 0.0012 | 0.0015 | 0.0022 | 0.0031 | 0.0045 | 0.0059 | 86% |
| Ta–Te | 2.728 | 1 | 0.0012 | 0.0014 | 0.0022 | 0.0031 | 0.0045 | 0.0059 | 84% |
| Ta–Te | 2.739 | 1 | 0.0013 | 0.0015 | 0.0023 | 0.0032 | 0.0047 | 0.0062 | 84% |
| Ta–Te | 2.741 | 1 | 0.0013 | 0.0016 | 0.0024 | 0.0034 | 0.0050 | 0.0066 | 86% |
| Ta–Te | 2.743 | 1 | 0.0013 | 0.0016 | 0.0025 | 0.0036 | 0.0052 | 0.0069 | 85% |
| Ta–Te | 2.769 | 1 | 0.0013 | 0.0017 | 0.0026 | 0.0037 | 0.0054 | 0.0071 | 83% |
| Ta–Te | 2.779 | 1 | 0.0014 | 0.0017 | 0.0027 | 0.0039 | 0.0057 | 0.0075 | 82% |
| Ta–Te | 2.829 | 1 | 0.0013 | 0.0016 | 0.0026 | 0.0036 | 0.0053 | 0.0070 | 80% |
| Ta–Te | 2.856 | 1 | 0.0013 | 0.0016 | 0.0026 | 0.0036 | 0.0053 | 0.0070 | 76% |
| Ta–Te | 2.875 | 1 | 0.0015 | 0.0020 | 0.0032 | 0.0047 | 0.0068 | 0.0090 | 77% |
| Ta–Te | 2.879 | 1 | 0.0014 | 0.0018 | 0.0028 | 0.0040 | 0.0059 | 0.0078 | 77% |
| Ta–Te | 2.892 | 1 | 0.0014 | 0.0019 | 0.0031 | 0.0044 | 0.0064 | 0.0085 | 77% |
| Ta–Te | 2.901 | 1 | 0.0017 | 0.0025 | 0.0042 | 0.0061 | 0.0089 | 0.0118 | 68% |
| Ta–Te | 2.904 | 1 | 0.0016 | 0.0022 | 0.0036 | 0.0052 | 0.0076 | 0.0101 | 76% |
| Ta–Te | 2.906 | 1 | 0.0017 | 0.0025 | 0.0042 | 0.0060 | 0.0089 | 0.0118 | 68% |
| Ta–Te | 2.910 | 1 | 0.0016 | 0.0022 | 0.0036 | 0.0051 | 0.0076 | 0.0100 | 70% |
| Ta–Te | 2.914 | 1 | 0.0018 | 0.0026 | 0.0044 | 0.0064 | 0.0095 | 0.0126 | 71% |
| Ta–Te | 2.922 | 1 | 0.0016 | 0.0023 | 0.0038 | 0.0055 | 0.0081 | 0.0107 | 69% |
| Ta–Te | 2.924 | 1 | 0.0016 | 0.0023 | 0.0038 | 0.0055 | 0.0081 | 0.0108 | 71% |
| Ta–Te | 2.925 | 1 | 0.0016 | 0.0023 | 0.0038 | 0.0055 | 0.0081 | 0.0108 | 71% |
| Ta–Te | 2.934 | 1 | 0.0018 | 0.0028 | 0.0048 | 0.0069 | 0.0102 | 0.0136 | 67% |
| Ta–Te | 3.018 | 1 | 0.0018 | 0.0029 | 0.0050 | 0.0073 | 0.0109 | 0.0144 | 56% |
| Ta–Te | 3.063 | 1 | 0.0019 | 0.0030 | 0.0053 | 0.0078 | 0.0116 | 0.0153 | 59% |
| Ta–Te | 3.065 | 1 | 0.0019 | 0.0030 | 0.0053 | 0.0078 | 0.0115 | 0.0152 | 59% |
| Ta–Te | 3.094 | 1 | 0.0021 | 0.0037 | 0.0066 | 0.0097 | 0.0144 | 0.0191 | 47% |

Where a shell is narrow, a measurement sees its thermal σ² and the static variance of its lengths added together. By kind, and split at any gap of over 0.2 Å, these are:

| Pair | Contacts in the primitive cell | Mean length (Å) | Static variance (Å²) | Thermal σ² at 20 K (Å²) | At 300 K | Range of lengths (Å) | Range of σ² at 300 K |
| --- | --- | --- | --- | --- | --- | --- | --- |
| Al–N | 6 | 1.793 | 0.0001 | 0.0023 | 0.0025 | 1.777 to 1.806 | 0.0024 to 0.0026 |
| Ta–N | 8 | 2.082 | 0.0065 | 0.0024 | 0.0034 | 2.002 to 2.208 | 0.0029 to 0.0049 |
| Al–Te | 34 | 2.623 | 0.0038 | 0.0026 | 0.0049 | 2.526 to 2.819 | 0.0035 to 0.0104 |
| Te–Te | 6 | 2.880 | 0.0073 | 0.0021 | 0.0086 | 2.765 to 2.998 | 0.0037 to 0.0135 |
| Ta–Te | 28 | 2.862 | 0.0130 | 0.0015 | 0.0050 | 2.669 to 3.094 | 0.0028 to 0.0097 |

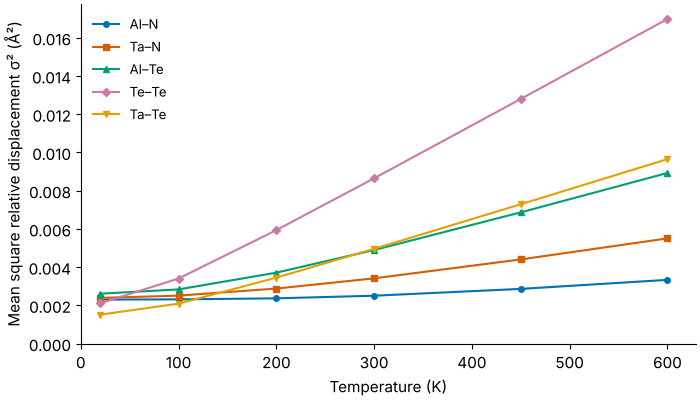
The mean σ² of each kind of near contact in S13. A stiff bond has a small value that rises slowly.

#### Pair distribution

Every pair within 13.5 Å adds a Gaussian of variance σ² at its distance. With ρᵢⱼ(r) the pairs of two elements per Å and per atom, each counted from both of its atoms, ρ the atoms per Å³ and w an element's weight, G(r) = Σ wᵢ·wⱼ·ρᵢⱼ(r)/(⟨w⟩²·r) − 4πr·ρ. Here ρ = 1/29.408. For X-rays w is taken as the atomic number, and for neutrons it is the natural element's scattering length in pymatgen's table. At 300 K, in 1/Å²:

| r (Å) | X-rays | neutrons |
| --- | --- | --- |
| 1.20 | −0.51 | −0.51 |
| 1.30 | −0.56 | −0.56 |
| 1.40 | −0.60 | −0.60 |
| 1.50 | −0.64 | −0.64 |
| 1.60 | −0.68 | −0.68 |
| 1.70 | −0.71 | −0.49 |
| 1.80 | −0.71 | 0.37 |
| 1.90 | −0.78 | −0.51 |
| 2.00 | −0.65 | 0.55 |
| 2.10 | −0.73 | 0.20 |
| 2.20 | −0.85 | −0.36 |
| 2.30 | −0.96 | −0.81 |
| 2.40 | −1.00 | −0.97 |
| 2.50 | −0.62 | −0.37 |
| 2.60 | 0.24 | 0.72 |
| 2.70 | 1.72 | 1.08 |
| 2.80 | 2.21 | 0.89 |
| 2.90 | 3.06 | 1.19 |
| 3.00 | 1.30 | 0.15 |
| 3.10 | 0.48 | −0.35 |
| 3.20 | −0.50 | −0.83 |
| 3.30 | −1.07 | −1.03 |
| 3.40 | −1.23 | −0.73 |
| 3.50 | −1.04 | −0.27 |
| 3.60 | −0.76 | 0.10 |
| 3.70 | −0.25 | 0.80 |
| 3.80 | 0.43 | 1.53 |
| 3.90 | 1.17 | 1.80 |
| 4.00 | 1.81 | 1.49 |
| 4.10 | 1.15 | 0.73 |
| 4.20 | 0.64 | 0.38 |
| 4.30 | 0.52 | 0.34 |
| 4.40 | 0.30 | 0.23 |
| 4.50 | 0.05 | −0.05 |
| 4.60 | 0.14 | −0.06 |
| 4.70 | −0.01 | −0.15 |
| 4.80 | −0.37 | −0.32 |
| 4.90 | −0.31 | −0.11 |
| 5.00 | −0.15 | −0.08 |
| 5.10 | 0.09 | −0.27 |
| 5.20 | −0.13 | −0.62 |
| 5.30 | −0.18 | −0.71 |
| 5.40 | 0.37 | −0.36 |
| 5.50 | 0.37 | −0.28 |
| 5.60 | 0.17 | −0.34 |
| 5.70 | 0.00 | −0.48 |
| 5.80 | −0.03 | −0.62 |
| 5.90 | −0.25 | −0.78 |
| 6.00 | −0.83 | −1.01 |
| 6.10 | −1.04 | −0.91 |
| 6.20 | −1.05 | −0.56 |
| 6.30 | −1.01 | −0.32 |
| 6.40 | −0.78 | −0.20 |
| 6.50 | −0.19 | 0.10 |
| 6.60 | 0.67 | 0.56 |
| 6.70 | 1.09 | 0.78 |
| 6.80 | 0.84 | 0.71 |
| 6.90 | 0.65 | 0.66 |
| 7.00 | 0.51 | 0.46 |
| 7.10 | 0.09 | 0.01 |
| 7.20 | −0.16 | −0.27 |
| 7.30 | −0.10 | −0.31 |
| 7.40 | −0.11 | −0.36 |
| 7.50 | −0.26 | −0.41 |
| 7.60 | −0.28 | −0.32 |
| 7.70 | 0.02 | −0.05 |
| 7.80 | 0.51 | 0.33 |
| 7.90 | 0.45 | 0.37 |
| 8.00 | −0.04 | 0.06 |

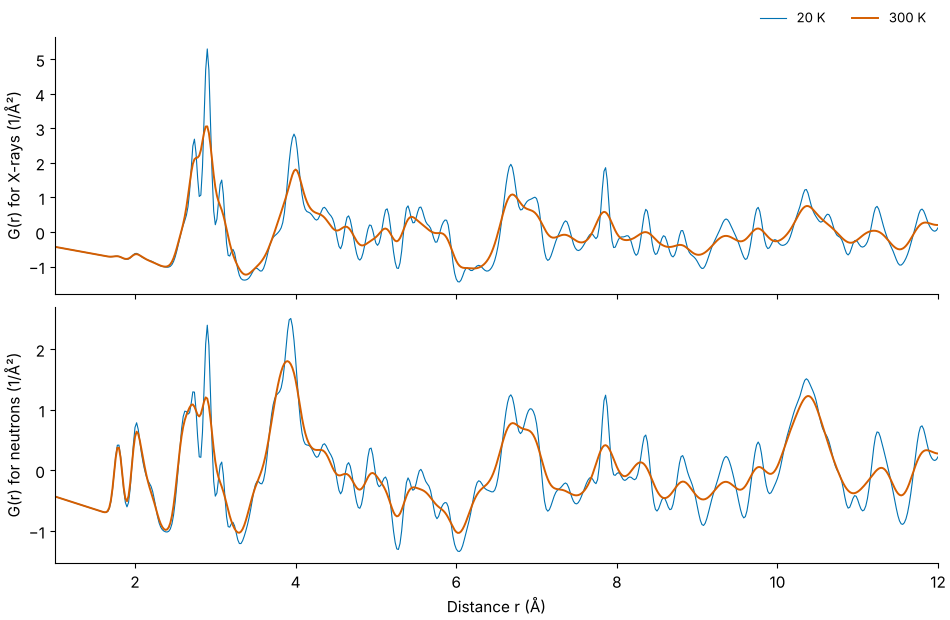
The reduced pair distribution function of S13 at 20 and 300 K, weighted for X-rays and for neutrons. The peaks' widths come from harmonic vibration alone, with no instrument's blur.

#### Kinetic energies and isotopes

An atom's kinetic energy K is half of its share of every mode's energy, and its mean force constant is its mass times its mean square angular frequency. K exceeds the classical 3kT/2 by an amount that, when hot, goes as the force constant over the mass, so among one element's sites the stiffest draws the heavy isotopes most. Modes too soft to count elsewhere are given their classical energy here. For a nominal isotope one unit heavier than the element's mean mass m, whether or not it has one, ln β = (K/kT − 3/2)/(m + 1), to first order in the mass. For the first site below at 300 K that is (58.528/25.852 − 1.5)/(14.01 + 1) = 50.91×10⁻³. Between two phases at equilibrium the difference of their 1000 ln β is the vibrational part of the fractionation, per thousand. In the heaviest elements the nucleus's size matters more.

| Element | Atoms | Nearest neighbour (Å) | K at 20 K (meV) | K at 300 K | K at 600 K | Force constant (N/m) | 1000 ln β at 300 K | At 600 K |
| --- | --- | --- | --- | --- | --- | --- | --- | --- |
| N | 1 | 2.002 | 48.485 | 58.528 | 88.399 | 250 | 50.91 | 13.97 |
| N | 1 | 1.777 | 51.489 | 63.282 | 91.810 | 337 | 63.16 | 18.37 |
| N | 1 | 2.011 | 47.887 | 58.264 | 88.259 | 246 | 50.23 | 13.79 |
| N | 1 | 1.784 | 51.965 | 63.651 | 92.037 | 343 | 64.11 | 18.66 |
| Al | 1 | 2.526 | 26.994 | 45.418 | 80.980 | 148 | 9.18 | 2.37 |
| Al | 1 | 2.569 | 27.889 | 45.753 | 81.153 | 156 | 9.64 | 2.49 |
| Al | 1 | 1.806 | 28.795 | 47.216 | 82.086 | 199 | 11.66 | 3.13 |
| Al | 1 | 1.787 | 30.569 | 47.990 | 82.517 | 219 | 12.74 | 3.43 |
| Al | 1 | 1.798 | 31.207 | 48.228 | 82.621 | 223 | 13.06 | 3.50 |
| Al | 1 | 2.529 | 27.528 | 45.615 | 81.080 | 152 | 9.45 | 2.44 |
| Al | 1 | 2.591 | 26.310 | 44.988 | 80.748 | 138 | 8.58 | 2.21 |
| Al | 1 | 1.806 | 29.166 | 47.318 | 82.136 | 201 | 11.81 | 3.17 |
| Al | 1 | 1.777 | 30.525 | 47.919 | 82.483 | 217 | 12.64 | 3.41 |
| Al | 1 | 1.784 | 30.373 | 47.847 | 82.437 | 215 | 12.54 | 3.37 |
| Te | 1 | 2.596 | 9.217 | 39.803 | 78.076 | 106 | 0.31 | 0.08 |
| Te | 1 | 2.569 | 10.238 | 39.971 | 78.162 | 123 | 0.36 | 0.09 |
| Te | 1 | 2.716 | 8.591 | 39.546 | 77.943 | 78 | 0.23 | 0.06 |
| Te | 1 | 2.529 | 8.729 | 39.843 | 78.100 | 111 | 0.32 | 0.08 |
| Te | 1 | 2.662 | 11.387 | 40.035 | 78.190 | 129 | 0.38 | 0.10 |
| Te | 1 | 2.879 | 10.948 | 39.902 | 78.121 | 115 | 0.34 | 0.09 |
| Te | 1 | 2.591 | 10.511 | 40.058 | 78.206 | 132 | 0.38 | 0.10 |
| Te | 1 | 2.672 | 9.515 | 39.805 | 78.075 | 105 | 0.31 | 0.08 |
| Te | 1 | 2.654 | 11.294 | 40.019 | 78.182 | 127 | 0.37 | 0.09 |
| Te | 1 | 2.723 | 11.727 | 40.176 | 78.261 | 143 | 0.42 | 0.11 |
| Te | 1 | 2.639 | 9.430 | 39.811 | 78.078 | 106 | 0.31 | 0.08 |
| Te | 1 | 2.626 | 10.184 | 39.976 | 78.164 | 124 | 0.36 | 0.09 |
| Te | 1 | 2.581 | 10.066 | 39.934 | 78.143 | 119 | 0.35 | 0.09 |
| Te | 1 | 2.573 | 10.122 | 39.947 | 78.150 | 121 | 0.35 | 0.09 |
| Te | 1 | 2.669 | 9.259 | 39.743 | 78.043 | 99 | 0.29 | 0.07 |
| Te | 1 | 2.526 | 8.793 | 39.859 | 78.108 | 113 | 0.33 | 0.08 |
| Te | 1 | 2.618 | 11.319 | 40.121 | 78.234 | 138 | 0.40 | 0.10 |
| Te | 1 | 2.728 | 12.312 | 40.253 | 78.300 | 151 | 0.44 | 0.11 |
| Te | 1 | 2.611 | 10.147 | 39.947 | 78.148 | 120 | 0.35 | 0.09 |
| Te | 1 | 2.651 | 9.265 | 39.745 | 78.044 | 99 | 0.29 | 0.07 |
| Te | 1 | 2.615 | 11.024 | 40.049 | 78.198 | 130 | 0.38 | 0.10 |
| Te | 1 | 2.892 | 10.543 | 39.818 | 78.079 | 106 | 0.31 | 0.08 |
| Te | 1 | 2.610 | 8.473 | 39.671 | 78.008 | 92 | 0.27 | 0.07 |
| Te | 1 | 2.631 | 9.878 | 39.894 | 78.122 | 115 | 0.34 | 0.09 |
| Ta | 1 | 2.202 | 12.980 | 40.461 | 78.408 | 245 | 0.36 | 0.09 |
| Ta | 1 | 2.002 | 12.934 | 40.510 | 78.438 | 255 | 0.37 | 0.09 |
| Ta | 1 | 2.014 | 13.144 | 40.540 | 78.452 | 259 | 0.37 | 0.10 |
| Ta | 1 | 2.096 | 14.204 | 40.957 | 78.675 | 324 | 0.46 | 0.12 |
| Ta | 1 | 2.014 | 12.896 | 40.486 | 78.425 | 251 | 0.36 | 0.09 |
| Ta | 1 | 2.011 | 12.941 | 40.484 | 78.424 | 251 | 0.36 | 0.09 |

### Limits

The motion is harmonic, so the peaks are symmetric. These values have no error bar of their own. No separate long-range electric term is added to the phonons, so the splitting of longitudinal from transverse optical modes is missing at Γ and rough near it.

## Carrier masses of Ta3Al5Te12N2 (S13)

The bands are VASP's, in r²SCAN, with a Hubbard U where the polymorph has one.

The values are those of state S13, which stands for the polymorph.

### The bands

The cell, in Å, is the one relaxed in r²SCAN+rVV10, with 44 atoms. Tensors below are in its Cartesian frame, directions in square brackets are the nearest short multiples of its vectors, within 8°, and k-points are fractions of its reciprocal vectors.

```
    7.9006    -0.0214    -0.0195
    0.0746    11.3447     0.0530
    2.0161     1.1693    14.8529
```

The density was found in r²SCAN without spin–orbit coupling, in VASP, with plane waves to 500 eV on a 4×3×2 mesh. rVV10, which serves the forces, is left out.

VASP printed these iterations, with the energy, its change and the residuals:

```
       N       E                     dE             d eps       ncg     rms          rms(c)
DAV:   1    -0.104501128715E+04   -0.10450E+04   -0.11053E+01  5160   0.105E+01    0.773E+01
DAV:   2    -0.104485437613E+04    0.15691E+00   -0.10092E+00  6472   0.338E+00    0.483E+01
DAV:   3    -0.104486830905E+04   -0.13933E-01   -0.48226E-01  6016   0.186E+00    0.361E+00
DAV:   4    -0.104486197680E+04    0.63322E-02   -0.12533E-01  6304   0.103E+00    0.127E+00
DAV:   5    -0.104486100597E+04    0.97084E-03   -0.21131E-02  6248   0.419E-01    0.117E+00
DAV:   6    -0.104486061837E+04    0.38760E-03   -0.45564E-03  7256   0.189E-01    0.723E-01
DAV:   7    -0.104486075535E+04   -0.13698E-03   -0.21160E-03  5968   0.112E-01    0.285E-01
DAV:   8    -0.104486080451E+04   -0.49164E-04   -0.71498E-04  5760   0.713E-02    0.165E-01
DAV:   9    -0.104486080420E+04    0.31216E-06   -0.23130E-04  4632   0.374E-02    0.143E-01
DAV:  10    -0.104486080349E+04    0.71365E-06   -0.20240E-05  3336   0.222E-02
   1 F= -.10448608E+04 E0= -.10448608E+04  d E =-.369640E-08
```

Transport needs the bands' slopes within a few kT of each edge, which a uniform mesh smooths over where a valley is narrow. So the levels were found on a 6×4×4 mesh, and its spacing was then halved, up to three times, wherever a band bends sharply near an edge. That gave 140 distinct k-points, 52 of them on the uniform mesh. 14 valence and 6 conduction bands come within 1.2 eV of the edges, and BoltzTraP2 fitted each by a Fourier series that reaches 110 Å in real space. The density, the levels and the fit took 5697 s on 16 CPUs (Intel Xeon).

These are the levels in eV that VASP returned at those k-points, beginning with the nearest to either edge. V1 is the highest valence level and C1 the lowest conduction level.

| k | V3 | V2 | V1 | C1 | C2 | C3 |
| --- | --- | --- | --- | --- | --- | --- |
| (0, 0, 0.5) | 4.1522 | 4.3923 | 4.5859 | 4.8088 | 5.3228 | 5.4918 |
| (0, 0, 0) | 4.1341 | 4.3853 | 4.5893 | 4.8090 | 5.3222 | 5.5063 |
| (0, 0, 0.375) | 4.1503 | 4.3911 | 4.5859 | 4.8092 | 5.3225 | 5.4938 |
| (0, 0, 0.125) | 4.1377 | 4.3862 | 4.5883 | 4.8094 | 5.3221 | 5.5041 |
| (0, 0.125, 0.125) | 4.1585 | 4.3923 | 4.5886 | 4.8147 | 5.3169 | 5.4998 |
| (0, 0, 0.25) | 4.1448 | 4.3885 | 4.5867 | 4.8097 | 5.3221 | 5.4989 |
| (0, 0.125, 0) | 4.1580 | 4.3914 | 4.5875 | 4.8128 | 5.3177 | 5.5005 |
| (0, 0.125, 0.25) | 4.1623 | 4.3945 | 4.5874 | 4.8160 | 5.3166 | 5.4955 |
| (0, 0.125, −0.25) | 4.1673 | 4.3946 | 4.5816 | 4.8109 | 5.3182 | 5.4924 |
| (0, 0.125, −0.125) | 4.1620 | 4.3922 | 4.5843 | 4.8115 | 5.3182 | 5.4973 |
| (0, 0.125, −0.375) | 4.1705 | 4.3971 | 4.5814 | 4.8116 | 5.3179 | 5.4884 |
| (0, 0.125, 0.375) | 4.1668 | 4.3968 | 4.5854 | 4.8155 | 5.3169 | 5.4903 |
| (0, 0.125, 0.5) | 4.1700 | 4.3980 | 4.5832 | 4.8136 | 5.3175 | 5.4875 |
| (0, 0.25, 0.125) | 4.1987 | 4.4059 | 4.5839 | 4.8239 | 5.3067 | 5.4884 |
| (0, 0.25, 0.25) | 4.1988 | 4.4069 | 4.5831 | 4.8257 | 5.3065 | 5.4851 |
| (0, 0.25, 0) | 4.1989 | 4.4056 | 4.5820 | 4.8211 | 5.3073 | 5.4883 |
| (0, 0.25, 0.375) | 4.1993 | 4.4082 | 4.5806 | 4.8259 | 5.3065 | 5.4804 |
| (0, 0.25, −0.125) | 4.1991 | 4.4068 | 4.5780 | 4.8190 | 5.3079 | 5.4852 |
| (0, 0.25, −0.25) | 4.1996 | 4.4088 | 4.5745 | 4.8192 | 5.3078 | 5.4811 |
| (0, 0.25, 0.5) | 4.1997 | 4.4095 | 4.5771 | 4.8243 | 5.3067 | 5.4774 |
| (0, 0.25, −0.375) | 4.1999 | 4.4099 | 4.5743 | 4.8215 | 5.3072 | 5.4779 |
| (0, 0.375, 0.125) | 4.2255 | 4.4186 | 4.5758 | 4.8312 | 5.2974 | 5.4790 |
| (0, 0.375, 0) | 4.2273 | 4.4187 | 4.5751 | 4.8283 | 5.2975 | 5.4792 |
| (0, 0.375, 0.25) | 4.2216 | 4.4182 | 4.5748 | 4.8338 | 5.2977 | 5.4760 |
| (0, 0.375, 0.375) | 4.2179 | 4.4175 | 4.5727 | 4.8349 | 5.2981 | 5.4717 |
| (0, 0.375, −0.125) | 4.2251 | 4.4195 | 4.5723 | 4.8275 | 5.2980 | 5.4769 |
| (0, 0.5, 0) | 4.2370 | 4.4236 | 4.5719 | 4.8310 | 5.2936 | 5.4766 |
| (0, 0.5, 0.125) | 4.2341 | 4.4238 | 4.5708 | 4.8325 | 5.2938 | 5.4754 |
| (0, 0.375, 0.5) | 4.2160 | 4.4178 | 4.5701 | 4.8344 | 5.2982 | 5.4691 |
| (0, 0.375, −0.25) | 4.2204 | 4.4201 | 4.5692 | 4.8295 | 5.2983 | 5.4731 |
| (0, 0.5, 0.25) | 4.2277 | 4.4233 | 4.5686 | 4.8356 | 5.2943 | 5.4720 |
| (0, 0.375, −0.375) | 4.2168 | 4.4192 | 4.5684 | 4.8324 | 5.2982 | 5.4698 |
| (0, 0.5, 0.375) | 4.2221 | 4.4215 | 4.5670 | 4.8378 | 5.2949 | 5.4682 |
| (0, 0.5, 0.5) | 4.2200 | 4.4205 | 4.5665 | 4.8385 | 5.2952 | 5.4664 |
| (0.083, 0, 0.375) | 4.1412 | 4.3659 | 4.5201 | 4.8647 | 5.3300 | 5.4911 |
| (0.083, 0.125, 0.25) | 4.1481 | 4.3519 | 4.5326 | 4.8765 | 5.3279 | 5.4957 |
| (0.083, 0, 0.25) | 4.1349 | 4.3631 | 4.5229 | 4.8659 | 5.3291 | 5.4963 |
| (0.083, 0, 0.5) | 4.1460 | 4.3671 | 4.5150 | 4.8669 | 5.3327 | 5.4920 |
| (0.083, 0.125, 0.125) | 4.1463 | 4.3486 | 4.5310 | 4.8785 | 5.3303 | 5.5033 |
| (0.083, 0.125, 0.375) | 4.1535 | 4.3557 | 4.5303 | 4.8753 | 5.3267 | 5.4900 |
| (0.083, −0.125, 0.375) | 4.1590 | 4.3846 | 4.4998 | 4.8685 | 5.3254 | 5.4840 |
| (0.083, −0.125, 0.25) | 4.1553 | 4.3825 | 4.5027 | 4.8692 | 5.3231 | 5.4878 |
| (0.083, 0.25, 0.125) | 4.1888 | 4.3502 | 4.5288 | 4.8925 | 5.3218 | 5.4943 |
| (0.083, 0.25, 0.25) | 4.1866 | 4.3523 | 4.5285 | 4.8945 | 5.3199 | 5.4877 |
| (0.083, 0, 0.125) | 4.1287 | 4.3606 | 4.5215 | 4.8704 | 5.3302 | 5.5046 |
| (0.083, 0.25, 0) | 4.1905 | 4.3507 | 4.5275 | 4.8882 | 5.3237 | 5.4982 |
| (0.083, 0.25, 0.375) | 4.1851 | 4.3556 | 4.5270 | 4.8937 | 5.3183 | 5.4823 |
| (0.083, 0, −0.375) | 4.1467 | 4.3659 | 4.5101 | 4.8717 | 5.3351 | 5.4984 |
| (0.083, −0.125, 0.5) | 4.1598 | 4.3857 | 4.4977 | 4.8717 | 5.3282 | 5.4862 |
| (0.083, 0.125, 0) | 4.1502 | 4.3475 | 4.5259 | 4.8798 | 5.3329 | 5.5081 |
| (0.083, 0.125, 0.5) | 4.1602 | 4.3577 | 4.5255 | 4.8748 | 5.3276 | 5.4896 |
| (0.083, 0.25, −0.125) | 4.1913 | 4.3539 | 4.5254 | 4.8838 | 5.3243 | 5.4972 |
| (0.083, 0.25, 0.5) | 4.1858 | 4.3586 | 4.5252 | 4.8906 | 5.3179 | 5.4815 |
| (0.083, −0.125, 0.125) | 4.1501 | 4.3811 | 4.5046 | 4.8733 | 5.3225 | 5.4955 |
| (0.083, 0.25, −0.375) | 4.1883 | 4.3597 | 4.5240 | 4.8860 | 5.3198 | 5.4854 |
| (0.083, 0.25, −0.25) | 4.1907 | 4.3578 | 4.5240 | 4.8828 | 5.3227 | 5.4918 |
| (0.083, 0.125, −0.375) | 4.1649 | 4.3565 | 4.5208 | 4.8750 | 5.3304 | 5.4945 |
| (0.083, 0, 0) | 4.1265 | 4.3596 | 4.5161 | 4.8758 | 5.3323 | 5.5112 |
| (0.083, 0.125, −0.25) | 4.1643 | 4.3529 | 4.5188 | 4.8765 | 5.3334 | 5.5017 |
| (0.083, 0, −0.25) | 4.1417 | 4.3630 | 4.5080 | 4.8767 | 5.3355 | 5.5067 |
| (0.083, 0.375, −0.125) | 4.2094 | 4.3681 | 4.5213 | 4.8903 | 5.3123 | 5.4897 |
| (0.083, −0.125, −0.375) | 4.1568 | 4.3854 | 4.4967 | 4.8772 | 5.3289 | 5.4936 |
| (0.083, 0.125, −0.125) | 4.1581 | 4.3492 | 4.5208 | 4.8788 | 5.3343 | 5.5074 |
| (0.083, 0.375, −0.25) | 4.2034 | 4.3701 | 4.5204 | 4.8909 | 5.3119 | 5.4853 |
| (0.083, 0.375, 0) | 4.2141 | 4.3644 | 4.5197 | 4.8956 | 5.3115 | 5.4895 |
| (0.083, 0, −0.125) | 4.1328 | 4.3605 | 4.5104 | 4.8786 | 5.3343 | 5.5121 |
| (0.083, −0.125, 0) | 4.1459 | 4.3812 | 4.5035 | 4.8788 | 5.3232 | 5.5032 |
| (0.083, 0.375, −0.375) | 4.1994 | 4.3689 | 4.5176 | 4.8965 | 5.3106 | 5.4790 |
| (0.083, 0.375, 0.125) | 4.2143 | 4.3623 | 4.5165 | 4.9032 | 5.3101 | 5.4853 |
| (0.083, −0.125, −0.25) | 4.1510 | 4.3840 | 4.4973 | 4.8819 | 5.3271 | 5.5021 |
| (0.083, −0.125, −0.125) | 4.1461 | 4.3824 | 4.5001 | 4.8825 | 5.3248 | 5.5061 |
| (0.083, −0.25, 0.25) | 4.1823 | 4.3984 | 4.4837 | 4.8830 | 5.3137 | 5.4762 |
| (0.083, −0.25, 0.375) | 4.1837 | 4.3994 | 4.4815 | 4.8833 | 5.3156 | 5.4738 |
| (0.083, 0.375, 0.5) | 4.1997 | 4.3661 | 4.5144 | 4.9034 | 5.3094 | 5.4748 |
| (0.083, −0.25, 0.125) | 4.1805 | 4.3975 | 4.4893 | 4.8841 | 5.3125 | 5.4827 |
| (0.083, 0.375, 0.25) | 4.2099 | 4.3625 | 4.5136 | 4.9082 | 5.3092 | 5.4793 |
| (0.083, −0.25, 0.5) | 4.1836 | 4.3994 | 4.4844 | 4.8848 | 5.3172 | 5.4770 |
| (0.083, 0.375, 0.375) | 4.2040 | 4.3639 | 4.5127 | 4.9081 | 5.3090 | 5.4749 |
| (0.083, −0.25, 0) | 4.1788 | 4.3978 | 4.4940 | 4.8861 | 5.3124 | 5.4903 |
| (0.083, −0.25, −0.375) | 4.1813 | 4.3990 | 4.4894 | 4.8866 | 5.3171 | 5.4847 |
| (0.083, −0.25, −0.125) | 4.1776 | 4.3986 | 4.4953 | 4.8877 | 5.3134 | 5.4946 |
| (0.083, 0.5, −0.125) | 4.2116 | 4.3844 | 4.5104 | 4.8938 | 5.3055 | 5.4865 |
| (0.083, −0.25, −0.25) | 4.1786 | 4.3989 | 4.4935 | 4.8879 | 5.3154 | 5.4923 |
| (0.083, 0.5, −0.25) | 4.2049 | 4.3842 | 4.5098 | 4.8947 | 5.3062 | 5.4839 |
| (0.083, 0.5, 0) | 4.2177 | 4.3817 | 4.5066 | 4.8977 | 5.3046 | 5.4840 |
| (0.083, −0.375, −0.125) | 4.2010 | 4.3978 | 4.4993 | 4.8923 | 5.3062 | 5.4871 |
| (0.083, −0.375, −0.25) | 4.1978 | 4.3967 | 4.4988 | 4.8929 | 5.3074 | 5.4856 |
| (0.083, 0.5, −0.375) | 4.2015 | 4.3812 | 4.5050 | 4.8998 | 5.3060 | 5.4777 |
| (0.083, −0.375, 0) | 4.2048 | 4.3967 | 4.4952 | 4.8937 | 5.3054 | 5.4829 |
| (0.083, −0.375, −0.375) | 4.1970 | 4.3946 | 4.4937 | 4.8954 | 5.3081 | 5.4790 |
| (0.083, −0.375, 0.125) | 4.2058 | 4.3950 | 4.4884 | 4.8966 | 5.3053 | 5.4761 |
| (0.083, 0.5, 0.125) | 4.2186 | 4.3790 | 4.5006 | 4.9045 | 5.3036 | 5.4785 |
| (0.083, −0.375, 0.5) | 4.1981 | 4.3936 | 4.4863 | 4.8986 | 5.3076 | 5.4718 |
| (0.083, −0.375, 0.25) | 4.2033 | 4.3943 | 4.4824 | 4.8994 | 5.3056 | 5.4705 |
| (0.083, 0.5, 0.5) | 4.2024 | 4.3786 | 4.4987 | 4.9063 | 5.3049 | 5.4720 |
| (0.083, −0.375, 0.375) | 4.2001 | 4.3940 | 4.4814 | 4.9004 | 5.3065 | 5.4686 |
| (0.083, 0.5, 0.25) | 4.2138 | 4.3781 | 4.4957 | 4.9099 | 5.3032 | 5.4730 |
| (0.083, 0.5, 0.375) | 4.2071 | 4.3779 | 4.4948 | 4.9106 | 5.3037 | 5.4702 |
| (0.5, 0, 0.5) | 4.0708 | 4.2744 | 4.2862 | 4.9402 | 5.3256 | 5.4302 |
| (0.167, 0, 0.5) | 4.1233 | 4.3065 | 4.4073 | 4.9554 | 5.3565 | 5.4850 |
| (0.167, 0, 0.25) | 4.1206 | 4.3022 | 4.4157 | 4.9610 | 5.3511 | 5.4935 |
| (0.167, 0, −0.25) | 4.1219 | 4.2984 | 4.4015 | 4.9704 | 5.3637 | 5.5061 |
| (0.5, 0, 0.25) | 4.0771 | 4.2497 | 4.2901 | 4.9727 | 5.3093 | 5.4317 |
| (0.167, 0.25, 0.25) | 4.1410 | 4.2698 | 4.4223 | 5.0021 | 5.3471 | 5.4939 |
| (0.167, 0.25, 0) | 4.1537 | 4.2667 | 4.4219 | 4.9959 | 5.3544 | 5.5117 |
| (0.167, 0, 0) | 4.1079 | 4.2951 | 4.4092 | 4.9769 | 5.3583 | 5.5149 |
| (0.167, 0.25, 0.5) | 4.1364 | 4.2771 | 4.4199 | 4.9969 | 5.3433 | 5.4827 |
| (0.167, 0.25, −0.25) | 4.1516 | 4.2762 | 4.4198 | 4.9894 | 5.3509 | 5.4969 |
| (0.167, −0.25, 0.5) | 4.1541 | 4.3268 | 4.3626 | 4.9811 | 5.3440 | 5.4742 |
| (0.167, −0.25, 0.25) | 4.1588 | 4.3179 | 4.3727 | 4.9833 | 5.3364 | 5.4726 |
| (0.167, −0.25, −0.25) | 4.1392 | 4.3248 | 4.3738 | 4.9885 | 5.3436 | 5.4984 |
| (0.167, −0.25, 0) | 4.1519 | 4.3168 | 4.3825 | 4.9908 | 5.3369 | 5.4940 |
| (0.167, 0.5, 0) | 4.1734 | 4.2822 | 4.3965 | 5.0112 | 5.3330 | 5.4953 |
| (0.167, 0.5, −0.25) | 4.1529 | 4.2872 | 4.3954 | 5.0090 | 5.3331 | 5.4990 |
| (0.333, 0, 0.5) | 4.0646 | 4.2599 | 4.2980 | 5.0057 | 5.3584 | 5.4467 |
| (0.5, 0.25, 0.5) | 4.0567 | 4.2186 | 4.2543 | 5.0061 | 5.2819 | 5.4666 |
| (0.167, 0.5, 0.25) | 4.1774 | 4.2735 | 4.3878 | 5.0223 | 5.3298 | 5.4759 |
| (0.5, 0, 0) | 4.0863 | 4.2221 | 4.2937 | 5.0110 | 5.2886 | 5.4284 |
| (0.167, 0.5, 0.5) | 4.1599 | 4.2760 | 4.3863 | 5.0196 | 5.3298 | 5.4778 |
| (0.5, 0.25, −0.25) | 4.0706 | 4.2184 | 4.2602 | 5.0231 | 5.2946 | 5.4628 |
| (0.333, 0, 0.25) | 4.0868 | 4.2452 | 4.3007 | 5.0238 | 5.3591 | 5.4412 |
| (0.5, 0.25, 0.25) | 4.0470 | 4.2088 | 4.2507 | 5.0284 | 5.2540 | 5.4697 |
| (0.333, 0, −0.25) | 4.0482 | 4.2532 | 4.2864 | 5.0426 | 5.3399 | 5.4390 |
| (0.5, 0.25, 0) | 4.0715 | 4.2024 | 4.2618 | 5.0520 | 5.2563 | 5.4641 |
| (0.333, 0, 0) | 4.0731 | 4.2343 | 4.2908 | 5.0642 | 5.3374 | 5.4369 |
| (0.333, −0.25, 0.5) | 4.0545 | 4.2278 | 4.2350 | 5.0651 | 5.3195 | 5.4414 |
| (0.333, 0.25, 0.5) | 4.0578 | 4.2042 | 4.2837 | 5.0700 | 5.3512 | 5.4324 |
| (0.333, −0.25, 0.25) | 4.0974 | 4.2234 | 4.2448 | 5.0761 | 5.3273 | 5.4406 |
| (0.333, 0.25, −0.25) | 4.0456 | 4.2181 | 4.2761 | 5.0812 | 5.3412 | 5.4359 |
| (0.5, 0.5, 0.5) | 4.0630 | 4.1493 | 4.2087 | 5.0827 | 5.2339 | 5.4966 |
| (0.333, 0.25, 0.25) | 4.0736 | 4.1947 | 4.2771 | 5.0840 | 5.3319 | 5.4342 |
| (0.333, −0.25, −0.25) | 4.0513 | 4.2156 | 4.2383 | 5.0940 | 5.3026 | 5.4377 |
| (0.5, 0.5, 0.25) | 4.0721 | 4.1658 | 4.2223 | 5.0945 | 5.2267 | 5.4944 |
| (0.333, 0.25, 0) | 4.0641 | 4.2108 | 4.2693 | 5.0996 | 5.3171 | 5.4374 |
| (0.333, −0.25, 0) | 4.0976 | 4.2059 | 4.2487 | 5.1074 | 5.3099 | 5.4359 |
| (0.5, 0.5, 0) | 4.0686 | 4.1794 | 4.2359 | 5.1138 | 5.2107 | 5.4887 |
| (0.333, 0.5, 0.5) | 4.0890 | 4.1592 | 4.2091 | 5.1400 | 5.2935 | 5.4297 |
| (0.333, 0.5, −0.25) | 4.1050 | 4.1648 | 4.2118 | 5.1498 | 5.2844 | 5.4310 |
| (0.333, 0.5, 0.25) | 4.1216 | 4.1656 | 4.2085 | 5.1515 | 5.2821 | 5.4345 |
| (0.333, 0.5, 0) | 4.1321 | 4.1770 | 4.2083 | 5.1664 | 5.2674 | 5.4348 |

BoltzTraP2 returned 4.5893 eV for the valence band's top and 4.8088 eV for the conduction band's bottom. Their difference is a gap of 0.220 eV, against 0.220 eV in the run that relaxed the cell, which had rVV10 and other settings. A semilocal gap is too narrow, and a hybrid functional widens it by mixing in exact exchange. In separate runs in our DFT code, the dielectric-dependent hybrid of r²SCAN made this state's gap 0.262 eV wider than r²SCAN did, so for transport the two sides were moved that much further apart. That matters only for carriers that heat excites across it, and leaves the masses as they are.

A series can swing between its points, so 24 further k-points beside the edges were calculated and kept out of the fit:

| k | V1 calculated | V1 fitted | C1 calculated | C1 fitted |
| --- | --- | --- | --- | --- |
| (0.012, −0.007, 0.011) | 4.5873 | 4.5874 | 4.8108 | 4.8106 |
| (0.009, 0.039, −0.028) | 4.5880 | 4.5880 | 4.8105 | 4.8105 |
| (−0.032, 0.024, 0.071) | 4.5722 | 4.5734 | 4.8238 | 4.8225 |
| (−0.059, 0.102, −0.057) | 4.5404 | 4.5410 | 4.8473 | 4.8462 |
| (0.012, −0.007, 0.261) | 4.5861 | 4.5859 | 4.8098 | 4.8100 |
| (0.009, 0.039, 0.222) | 4.5885 | 4.5882 | 4.8107 | 4.8111 |
| (−0.032, 0.024, 0.321) | 4.5684 | 4.5696 | 4.8245 | 4.8231 |
| (−0.059, 0.102, 0.193) | 4.5343 | 4.5356 | 4.8543 | 4.8528 |
| (0.012, −0.007, −0.489) | 4.5837 | 4.5839 | 4.8105 | 4.8104 |
| (0.009, 0.039, 0.472) | 4.5855 | 4.5854 | 4.8102 | 4.8103 |
| (−0.032, 0.024, −0.429) | 4.5729 | 4.5732 | 4.8186 | 4.8181 |
| (−0.059, 0.102, 0.443) | 4.5341 | 4.5351 | 4.8474 | 4.8462 |
| (0.012, 0.243, 0.011) | 4.5835 | 4.5837 | 4.8226 | 4.8226 |
| (0.009, 0.289, −0.028) | 4.5801 | 4.5801 | 4.8239 | 4.8241 |
| (−0.032, 0.274, 0.071) | 4.5620 | 4.5621 | 4.8361 | 4.8352 |
| (−0.059, 0.352, −0.057) | 4.5242 | 4.5250 | 4.8645 | 4.8635 |
| (0.012, 0.243, 0.261) | 4.5844 | 4.5845 | 4.8271 | 4.8271 |
| (0.009, 0.289, 0.222) | 4.5817 | 4.5818 | 4.8298 | 4.8298 |
| (−0.032, 0.274, 0.321) | 4.5602 | 4.5606 | 4.8387 | 4.8379 |
| (−0.059, 0.352, 0.193) | 4.5312 | 4.5316 | 4.8639 | 4.8633 |
| (0.012, 0.243, −0.239) | 4.5765 | 4.5766 | 4.8198 | 4.8200 |
| (0.009, 0.289, −0.278) | 4.5739 | 4.5738 | 4.8234 | 4.8237 |
| (−0.032, 0.274, −0.179) | 4.5533 | 4.5534 | 4.8338 | 4.8326 |
| (−0.059, 0.352, −0.307) | 4.5141 | 4.5152 | 4.8688 | 4.8674 |

Over all the bands, weighted by how near each level is to its edge, the root mean square miss is 0.7 meV. The series doesn't overshoot the calculated edges.

### Valleys and band edges

A valley is a minimum of a band's distance from the gap. Minima with a barrier of under 15 meV between them count as one valley, which is placed at a point of symmetry if it holds one, and its depth is that of its lowest point. These lie within 0.3 eV of their edge. Copies are those that symmetry makes, less any that are joined in that way, and more copies or bands hold more carriers at the same energy.

| Carriers | k | Depth (eV) | Copies | Bands |
| --- | --- | --- | --- | --- |
| holes | (0, 0, 0) | 0.000 | 1 | 1 |
| holes | (0, 0.5, 0) | 0.165 | 1 | 1 |
| electrons | (0, 0, 0.5) | 0.000 | 1 | 1 |
| electrons | (0.5, 0, 0.5) | 0.131 | 1 | 1 |

The highest valence band is 0.38 eV wide among the calculated points, and the lowest conduction band 0.36 eV.

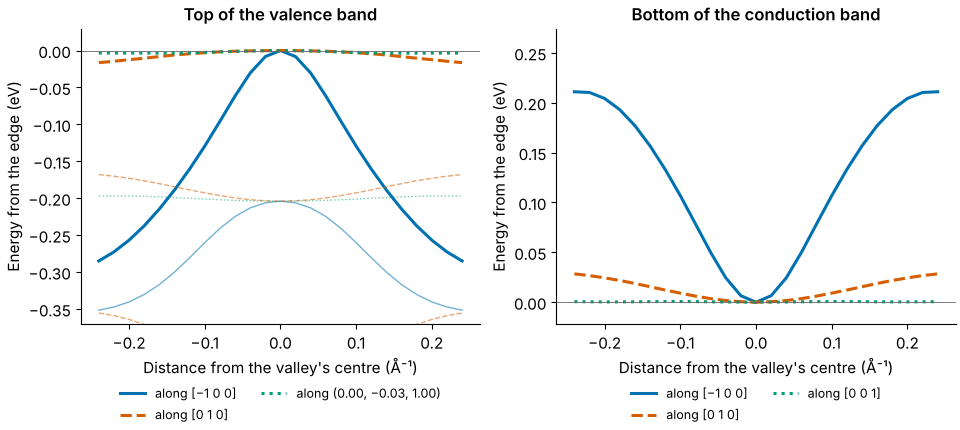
The interpolated bands of Ta3Al5Te12N2 (S13) near each edge, in r²SCAN, along the three principal axes of that side's conductivity. Thick lines are the band at the edge, and thin ones any of the next three that come into view. The two panels have their own scales.

The band at the holes' edge, in eV from that edge, through k = (0, 0, 0):

| Distance (Å⁻¹) | Along [−1 0 0] | Along [0 1 0] | Along (0.00, −0.03, 1.00) |
| --- | --- | --- | --- |
| −0.24 | −0.2850 | −0.0164 | −0.0034 |
| −0.22 | −0.2727 | −0.0145 | −0.0034 |
| −0.20 | −0.2568 | −0.0124 | −0.0035 |
| −0.18 | −0.2374 | −0.0104 | −0.0035 |
| −0.16 | −0.2146 | −0.0082 | −0.0035 |
| −0.14 | −0.1889 | −0.0060 | −0.0034 |
| −0.12 | −0.1605 | −0.0044 | −0.0030 |
| −0.10 | −0.1294 | −0.0030 | −0.0025 |
| −0.08 | −0.0959 | −0.0018 | −0.0019 |
| −0.06 | −0.0617 | −0.0009 | −0.0013 |
| −0.04 | −0.0305 | −0.0005 | −0.0006 |
| −0.02 | −0.0082 | −0.0002 | −0.0002 |
| 0.00 | 0.0000 | 0.0000 | 0.0000 |
| 0.02 | −0.0082 | −0.0002 | −0.0002 |
| 0.04 | −0.0305 | −0.0005 | −0.0006 |
| 0.06 | −0.0617 | −0.0009 | −0.0013 |
| 0.08 | −0.0959 | −0.0018 | −0.0019 |
| 0.10 | −0.1294 | −0.0030 | −0.0025 |
| 0.12 | −0.1605 | −0.0044 | −0.0030 |
| 0.14 | −0.1889 | −0.0060 | −0.0034 |
| 0.16 | −0.2146 | −0.0082 | −0.0035 |
| 0.18 | −0.2374 | −0.0104 | −0.0035 |
| 0.20 | −0.2568 | −0.0124 | −0.0035 |
| 0.22 | −0.2727 | −0.0145 | −0.0034 |
| 0.24 | −0.2850 | −0.0164 | −0.0034 |

Its rise is its mean move away from the gap at ±0.04 Å⁻¹, and a parabola has m/mₑ = 3.81 eV Å² × k² over that rise. These masses are the fitted series' at this one point, and the next section's average over all the warm carriers. A rise that is smaller than the fit's miss of 0.7 meV gives only a rough one.

| Along | Rise (meV) | Mass (mₑ) |
| --- | --- | --- |
| [−1 0 0] | 30.50 | 0.20 |
| [0 1 0] | 0.50 | 12 |
| (0.00, −0.03, 1.00) | 0.60 | 10 |

The band at the electrons' edge, in eV from that edge, through k = (0, 0, 0.5):

| Distance (Å⁻¹) | Along [−1 0 0] | Along [0 1 0] | Along [0 0 1] |
| --- | --- | --- | --- |
| −0.24 | 0.2110 | 0.0284 | 0.0006 |
| −0.22 | 0.2103 | 0.0267 | 0.0004 |
| −0.20 | 0.2043 | 0.0244 | 0.0003 |
| −0.18 | 0.1930 | 0.0218 | 0.0003 |
| −0.16 | 0.1770 | 0.0188 | 0.0004 |
| −0.14 | 0.1567 | 0.0155 | 0.0006 |
| −0.12 | 0.1331 | 0.0122 | 0.0007 |
| −0.10 | 0.1068 | 0.0091 | 0.0007 |
| −0.08 | 0.0785 | 0.0061 | 0.0006 |
| −0.06 | 0.0500 | 0.0036 | 0.0004 |
| −0.04 | 0.0245 | 0.0017 | 0.0002 |
| −0.02 | 0.0065 | 0.0005 | 0.0001 |
| 0.00 | 0.0000 | 0.0000 | 0.0000 |
| 0.02 | 0.0065 | 0.0005 | 0.0001 |
| 0.04 | 0.0245 | 0.0017 | 0.0002 |
| 0.06 | 0.0500 | 0.0036 | 0.0004 |
| 0.08 | 0.0785 | 0.0061 | 0.0006 |
| 0.10 | 0.1068 | 0.0091 | 0.0007 |
| 0.12 | 0.1331 | 0.0122 | 0.0007 |
| 0.14 | 0.1567 | 0.0155 | 0.0006 |
| 0.16 | 0.1770 | 0.0188 | 0.0004 |
| 0.18 | 0.1930 | 0.0218 | 0.0003 |
| 0.20 | 0.2043 | 0.0244 | 0.0003 |
| 0.22 | 0.2103 | 0.0267 | 0.0004 |
| 0.24 | 0.2110 | 0.0284 | 0.0006 |

Its rises and masses are found in the same way.

| Along | Rise (meV) | Mass (mₑ) |
| --- | --- | --- |
| [−1 0 0] | 24.50 | 0.25 |
| [0 1 0] | 1.70 | 3.6 |
| [0 0 1] | 0.20 | flat |

### Effective masses

The mass that counts for conduction averages over every valley and band that the carriers occupy. With one time τ between collisions, σ = ne²τ/m, so the calculated σ/τ and n give the tensor 1/m without any knowledge of τ.

For holes at 300 K, BoltzTraP2 returned these densities and conductivities, with σ/τ in 10¹⁶ S/(m s):

| Fermi level into the band (eV) | Holes per cm³ | xx | xy | xz | yy | yz | zz |
| --- | --- | --- | --- | --- | --- | --- | --- |
| −0.230 | 1.23×10¹⁶ | 0.1450 | −0.0028 | −0.0004 | 0.0018 | 0.0000 | 0.0004 |
| −0.210 | 2.67×10¹⁶ | 0.3142 | −0.0060 | −0.0009 | 0.0039 | 0.0001 | 0.0008 |
| −0.190 | 5.79×10¹⁶ | 0.6810 | −0.0131 | −0.0019 | 0.0085 | 0.0002 | 0.0018 |
| −0.170 | 1.26×10¹⁷ | 1.4754 | −0.0283 | −0.0041 | 0.0184 | 0.0005 | 0.0040 |
| −0.150 | 2.72×10¹⁷ | 3.1952 | −0.0612 | −0.0088 | 0.0398 | 0.0010 | 0.0086 |
| −0.130 | 5.88×10¹⁷ | 6.9119 | −0.1322 | −0.0191 | 0.0860 | 0.0021 | 0.0186 |
| −0.110 | 1.27×10¹⁸ | 14.9169 | −0.2846 | −0.0411 | 0.1854 | 0.0046 | 0.0401 |
| −0.090 | 2.73×10¹⁸ | 32.0312 | −0.6078 | −0.0879 | 0.3970 | 0.0099 | 0.0858 |
| −0.070 | 5.82×10¹⁸ | 68.0549 | −1.2763 | −0.1855 | 0.8387 | 0.0210 | 0.1805 |
| −0.050 | 1.22×10¹⁹ | 141.4900 | −2.5903 | −0.3809 | 1.7241 | 0.0430 | 0.3684 |
| −0.030 | 2.45×10¹⁹ | 282.1370 | −4.9248 | −0.7434 | 3.3646 | 0.0832 | 0.7087 |
| −0.010 | 4.63×10¹⁹ | 523.3710 | −8.3792 | −1.3387 | 6.0216 | 0.1439 | 1.2375 |
| +0.010 | 7.98×10¹⁹ | 873.0940 | −12.1893 | −2.1735 | 9.5800 | 0.2062 | 1.8966 |

Between those rows, the 1.0×10¹⁷ holes per cm³ of a net doping of 10¹⁷ have this σ/τ, in the same unit:

```
    1.1825    -0.0227    -0.0033
   -0.0227     0.0147     0.0004
   -0.0033     0.0004     0.0032
```

Dividing by ne²/mₑ = 0.2836, also in that unit, gives 1/m in 1/mₑ:

```
    4.170    -0.080    -0.012
   -0.080     0.052     0.001
   -0.012     0.001     0.011
```

Its principal masses are 0.24 along [1 0 0], 20 along [0 1 0] and over 30 along (0.00, −0.03, 1.00). The conductivity mass of grains side by side is their harmonic mean, 0.709 mₑ. The Fermi level lies 0.176 eV from the edge, inside the gap, where one parabolic band of free electrons would hold 2.80×10¹⁶ per cm³. The density-of-states mass is therefore (1.01×10¹⁷/2.80×10¹⁶)^(2/3) = 2.35 mₑ.

With four different tenths of the k-points left out of the fit, though never the two at the edges, the conductivity mass is 0.7120, 0.7098, 0.7138 and 0.7119. Its largest change, 0.0052 mₑ, is taken as the error from the sampling.

For electrons at 300 K, BoltzTraP2 returned these densities and conductivities, with σ/τ in 10¹⁶ S/(m s):

| Fermi level into the band (eV) | Electrons per cm³ | xx | xy | xz | yy | yz | zz |
| --- | --- | --- | --- | --- | --- | --- | --- |
| −0.232 | 1.11×10¹⁶ | 0.1149 | −0.0002 | −0.0002 | 0.0020 | −0.0001 | 0.0003 |
| −0.212 | 2.40×10¹⁶ | 0.2491 | −0.0005 | −0.0005 | 0.0043 | −0.0001 | 0.0007 |
| −0.192 | 5.20×10¹⁶ | 0.5399 | −0.0011 | −0.0010 | 0.0094 | −0.0003 | 0.0014 |
| −0.172 | 1.13×10¹⁷ | 1.1699 | −0.0024 | −0.0022 | 0.0203 | −0.0007 | 0.0031 |
| −0.152 | 2.44×10¹⁷ | 2.5337 | −0.0052 | −0.0047 | 0.0440 | −0.0014 | 0.0067 |
| −0.132 | 5.28×10¹⁷ | 5.4822 | −0.0113 | −0.0101 | 0.0951 | −0.0031 | 0.0145 |
| −0.112 | 1.14×10¹⁸ | 11.8370 | −0.0244 | −0.0218 | 0.2049 | −0.0066 | 0.0313 |
| −0.092 | 2.46×10¹⁸ | 25.4435 | −0.0522 | −0.0468 | 0.4386 | −0.0141 | 0.0673 |
| −0.072 | 5.24×10¹⁸ | 54.1745 | −0.1105 | −0.0997 | 0.9259 | −0.0299 | 0.1432 |
| −0.052 | 1.10×10¹⁹ | 113.1280 | −0.2274 | −0.2083 | 1.8991 | −0.0618 | 0.2985 |
| −0.032 | 2.23×10¹⁹ | 227.5030 | −0.4453 | −0.4205 | 3.6885 | −0.1215 | 0.5983 |
| −0.012 | 4.27×10¹⁹ | 428.3150 | −0.8023 | −0.8006 | 6.5330 | −0.2194 | 1.1240 |
| +0.008 | 7.49×10¹⁹ | 730.3990 | −1.2897 | −1.4054 | 10.1934 | −0.3479 | 1.9337 |

Between those rows, the 1.0×10¹⁷ electrons per cm³ of a net doping of 10¹⁷ have this σ/τ, in the same unit:

```
    1.0443    -0.0022    -0.0019
   -0.0022     0.0181    -0.0006
   -0.0019    -0.0006     0.0028
```

Dividing by ne²/mₑ = 0.2836, also in that unit, gives 1/m in 1/mₑ:

```
    3.683    -0.008    -0.007
   -0.008     0.064    -0.002
   -0.007    -0.002     0.010
```

Its principal masses are 0.27 along [1 0 0], 16 along [0 1 0] and over 30 along [0 0 1]. The conductivity mass of grains side by side is their harmonic mean, 0.799 mₑ. The Fermi level lies 0.174 eV from the edge, inside the gap, where one parabolic band of free electrons would hold 2.94×10¹⁶ per cm³. The density-of-states mass is therefore (1.01×10¹⁷/2.94×10¹⁶)^(2/3) = 2.27 mₑ.

With four different tenths of the k-points left out of the fit, though never the two at the edges, the conductivity mass is 0.8016, 0.8003, 0.8024 and 0.8024. Its largest change, 0.0038 mₑ, is taken as the error from the sampling. BoltzTraP2's four fits and sums, for both carriers, took 9 s on 4 CPUs (AMD EPYC).

Hotter carriers reach further from the edge, where a band is no longer a parabola and other valleys begin:

| Carriers | T (K) | Lightest | Middle | Heaviest | Conductivity mass | Density-of-states mass |
| --- | --- | --- | --- | --- | --- | --- |
| holes | 300 | 0.240 | 19.8 | over 30 | 0.709 | 2.35 |
| holes | 600 | 0.318 | 23.4 | over 30 | 0.938 | 1.81 |
| holes | 900 | 0.449 | 21.7 | over 30 | 1.32 | 1.67 |
| electrons | 300 | 0.272 | 15.6 | over 30 | 0.799 | 2.27 |
| electrons | 600 | 0.363 | 16.1 | over 30 | 1.06 | 1.79 |
| electrons | 900 | 0.507 | 13.2 | over 30 | 1.45 | 1.59 |

### The undoped crystal

A band holds carriers as N = 2(m kT/2πħ²)^(3/2) levels at its edge would, with m the density-of-states mass above. Heat then excites nᵢ = √(N_c N_v) exp(−E_g/2kT) of each kind. The gap is 0.220 + 0.262 = 0.482 eV, with the correction from the dielectric-dependent hybrid of r²SCAN, and is kept at its value for atoms at rest. Hybrids differ in how much exact exchange they mix in, and so in the gap. In the calculation of this polymorph's optics, HSE06 widens it by 0.456 − 0.214 = 0.242 eV. That would multiply nᵢ at 300 K by exp((0.262 − 0.242) eV/2kT), which is about 1.5. That the two agree doesn't bound the gap's error.

| T (K) | N_c (per cm³) | N_v (per cm³) | E_g/2kT | nᵢ (per cm³) | Fermi level above the valence top (eV) |
| --- | --- | --- | --- | --- | --- |
| 300 | 8.58×10¹⁹ | 9.01×10¹⁹ | 9.31 | 7.94×10¹⁵ | 0.241 |
| 600 | 1.70×10²⁰ | 1.73×10²⁰ | 4.66 | 1.63×10¹⁸ | 0.241 |
| 900 | 2.62×10²⁰ | 2.82×10²⁰ | 3.10 | 1.22×10¹⁹ | 0.244 |

### Limits

A mass's error bar is its largest change when a tenth of the k-points is left out of the fit. That covers the sampling alone, and not the functional or the model. Along [0 1 0] and (0.00, −0.03, 1.00) the holes' mass is over 3, so their motion that way would be by hopping, and band transport's values along it aren't to be believed. Along [0 1 0] and [0 0 1] the electrons' mass is over 3, so their motion that way would be by hopping, and band transport's values along it aren't to be believed. Spin–orbit coupling is left out of S13, though heavy elements make up much of a band edge in the run that relaxed the cell, so that side's mass is uncertain. No Boltzmann mobility is given. The least direct gap is under 0.5 eV in the r²SCAN+rVV10 run that relaxed the cell, so the lightest mass is probably too small. Whether the crystal can be doped is a question for its defects.

## Thermoelectric transport in Ta3Al5Te12N2 (S13)

The bands are VASP's, in r²SCAN, with a Hubbard U where the polymorph has one.

The values are those of state S13, which stands for the polymorph. The bands, and any rates of scattering, are those of the calculation of the carriers.

### From the bands alone

The Seebeck coefficient S is the mean entropy that a carrier takes with it, over its charge. It depends on how the time between collisions changes with energy, and not on its size, so with few carriers, all of one kind, the bands nearly settle it. Rigid bands are filled to each doping. Two simple models show how much it hangs on the scattering: one time for all carriers, and a rate in proportion to the density of states, as sound waves give. σ/τ is the conductivity for each second of that one time. A mean S is tr(σS)/tr σ, in which each direction counts by its conductivity, so off-diagonal terms can put it outside the three entries shown. The second model's rate can turn the sign of S, which is that model's doing and no prediction. Where heat excites about as many carriers as the doping gives, electrons and holes cancel in S, which then hangs on the gap and on the ratio of their times.

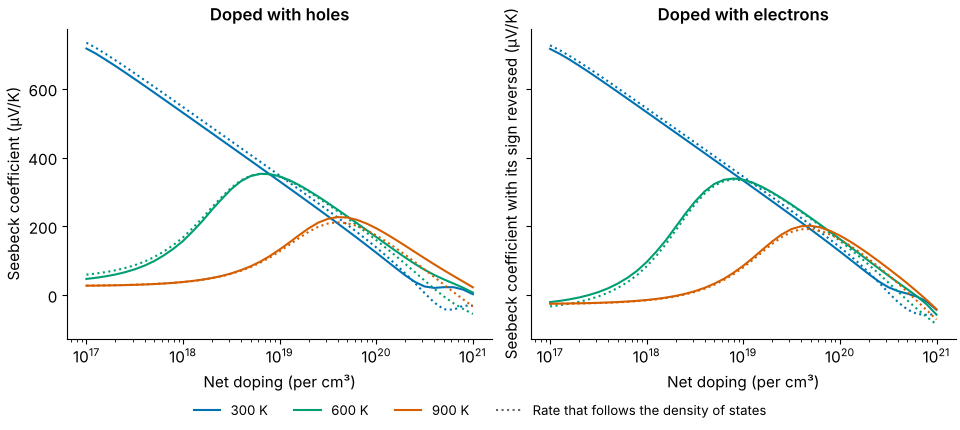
The Seebeck coefficient of Ta3Al5Te12N2 (S13) from its bands alone, for grains side by side. Solid lines give every carrier the same time between collisions, and dotted ones a rate of scattering in proportion to the density of states.

With holes, BoltzTraP2's sums give the following, with S in μV/K:

| T (K) | Net doping per cm³ | Fermi level into the band (eV) | S xx | S yy | S zz | Mean S | Mean S in the second model | σ/τ (S/(m s)) |
| --- | --- | --- | --- | --- | --- | --- | --- | --- |
| 300 | 10¹⁷ | −0.176 | +719 | +695 | +679 | +717 | +734 | 4.02×10¹⁵ |
| 300 | 3×10¹⁷ | −0.147 | +635 | +614 | +594 | +633 | +649 | 1.19×10¹⁶ |
| 300 | 10¹⁸ | −0.116 | +532 | +512 | +492 | +530 | +547 | 3.97×10¹⁶ |
| 300 | 3×10¹⁸ | −0.088 | +437 | +418 | +397 | +435 | +452 | 1.19×10¹⁷ |
| 300 | 10¹⁹ | −0.055 | +333 | +314 | +293 | +331 | +348 | 3.94×10¹⁷ |
| 300 | 3×10¹⁹ | −0.024 | +236 | +220 | +198 | +234 | +251 | 1.16×10¹⁸ |
| 300 | 10²⁰ | +0.020 | +124 | +122 | +96 | +123 | +139 | 3.61×10¹⁸ |
| 300 | 3×10²⁰ | +0.100 | +27 | +88 | +36 | +27 | +13 | 7.63×10¹⁸ |
| 300 | 10²¹ | +0.241 | −2 | +96 | +119 | +3 | −31 | 1.13×10¹⁹ |
| 600 | 10¹⁷ | −0.240 | +50 | −111 | −279 | +47 | +60 | 9.22×10¹⁶ |
| 600 | 3×10¹⁷ | −0.237 | +76 | −80 | −253 | +73 | +85 | 9.32×10¹⁶ |
| 600 | 10¹⁸ | −0.226 | +159 | +27 | −152 | +157 | +168 | 9.83×10¹⁶ |
| 600 | 3×10¹⁸ | −0.198 | +303 | +252 | +101 | +303 | +307 | 1.30×10¹⁷ |
| 600 | 10¹⁹ | −0.145 | +345 | +386 | +313 | +345 | +344 | 3.12×10¹⁷ |
| 600 | 3×10¹⁹ | −0.086 | +272 | +334 | +281 | +272 | +268 | 8.80×10¹⁷ |
| 600 | 10²⁰ | −0.012 | +168 | +249 | +197 | +169 | +160 | 2.70×10¹⁸ |
| 600 | 3×10²⁰ | +0.079 | +75 | +193 | +156 | +77 | +48 | 6.24×10¹⁸ |
| 600 | 10²¹ | +0.223 | −1 | +128 | +174 | +7 | −55 | 9.63×10¹⁸ |
| 900 | 10¹⁷ | −0.243 | +33 | −107 | −248 | +27 | +28 | 4.91×10¹⁷ |
| 900 | 3×10¹⁷ | −0.243 | +35 | −104 | −246 | +30 | +30 | 4.91×10¹⁷ |
| 900 | 10¹⁸ | −0.240 | +43 | −93 | −238 | +38 | +38 | 4.92×10¹⁷ |
| 900 | 3×10¹⁸ | −0.234 | +66 | −61 | −214 | +61 | +60 | 4.97×10¹⁷ |
| 900 | 10¹⁹ | −0.212 | +136 | +51 | −116 | +133 | +127 | 5.39×10¹⁷ |
| 900 | 3×10¹⁹ | −0.160 | +220 | +245 | +129 | +220 | +207 | 7.95×10¹⁷ |
| 900 | 10²⁰ | −0.067 | +192 | +298 | +286 | +194 | +174 | 2.00×10¹⁸ |
| 900 | 3×10²⁰ | +0.041 | +107 | +233 | +265 | +111 | +79 | 4.75×10¹⁸ |
| 900 | 10²¹ | +0.197 | +13 | +135 | +220 | +23 | −33 | 8.18×10¹⁸ |

With four different tenths of the k-points left out of the fit, the mean S at 300 K and 10¹⁹ holes per cm³ is +331.0, +330.9, +331.4 and +331.2.

With electrons, BoltzTraP2's sums give the following, with S in μV/K:

| T (K) | Net doping per cm³ | Fermi level into the band (eV) | S xx | S yy | S zz | Mean S | Mean S in the second model | σ/τ (S/(m s)) |
| --- | --- | --- | --- | --- | --- | --- | --- | --- |
| 300 | 10¹⁷ | −0.174 | −716 | −689 | −749 | −716 | −726 | 3.58×10¹⁵ |
| 300 | 3×10¹⁷ | −0.146 | −635 | −604 | −668 | −634 | −645 | 1.06×10¹⁶ |
| 300 | 10¹⁸ | −0.115 | −532 | −501 | −566 | −532 | −543 | 3.53×10¹⁶ |
| 300 | 3×10¹⁸ | −0.086 | −438 | −407 | −472 | −437 | −448 | 1.06×10¹⁷ |
| 300 | 10¹⁹ | −0.054 | −333 | −304 | −370 | −333 | −344 | 3.50×10¹⁷ |
| 300 | 3×10¹⁹ | −0.023 | −237 | −211 | −282 | −237 | −249 | 1.03×10¹⁸ |
| 300 | 10²⁰ | +0.021 | −127 | −128 | −207 | −127 | −139 | 3.21×10¹⁸ |
| 300 | 3×10²⁰ | +0.097 | −23 | −179 | −207 | −27 | −15 | 6.91×10¹⁸ |
| 300 | 10²¹ | +0.250 | +61 | −12 | +41 | +43 | +55 | 6.41×10¹⁸ |
| 600 | 10¹⁷ | −0.239 | +23 | −141 | −305 | +20 | +33 | 9.22×10¹⁶ |
| 600 | 3×10¹⁷ | −0.235 | −3 | −170 | −329 | −7 | +6 | 9.22×10¹⁶ |
| 600 | 10¹⁸ | −0.224 | −92 | −261 | −399 | −96 | −84 | 9.48×10¹⁶ |
| 600 | 3×10¹⁸ | −0.197 | −260 | −406 | −491 | −264 | −256 | 1.20×10¹⁷ |
| 600 | 10¹⁹ | −0.144 | −332 | −442 | −484 | −336 | −333 | 2.78×10¹⁷ |
| 600 | 3×10¹⁹ | −0.085 | −264 | −372 | −403 | −267 | −265 | 7.80×10¹⁷ |
| 600 | 10²⁰ | −0.011 | −159 | −285 | −300 | −163 | −158 | 2.39×10¹⁸ |
| 600 | 3×10²⁰ | +0.081 | −54 | −201 | −185 | −62 | −43 | 5.41×10¹⁸ |
| 600 | 10²¹ | +0.253 | +76 | −10 | +21 | +57 | +85 | 5.41×10¹⁸ |
| 900 | 10¹⁷ | −0.237 | +30 | −110 | −250 | +25 | +26 | 4.91×10¹⁷ |
| 900 | 3×10¹⁷ | −0.237 | +28 | −114 | −252 | +23 | +23 | 4.91×10¹⁷ |
| 900 | 10¹⁸ | −0.235 | +20 | −124 | −260 | +14 | +15 | 4.90×10¹⁷ |
| 900 | 3×10¹⁸ | −0.228 | −4 | −153 | −278 | −10 | −8 | 4.91×10¹⁷ |
| 900 | 10¹⁹ | −0.206 | −79 | −235 | −325 | −85 | −80 | 5.19×10¹⁷ |
| 900 | 3×10¹⁹ | −0.154 | −183 | −321 | −350 | −189 | −181 | 7.36×10¹⁷ |
| 900 | 10²⁰ | −0.059 | −167 | −286 | −281 | −173 | −162 | 1.81×10¹⁸ |
| 900 | 3×10²⁰ | +0.054 | −74 | −188 | −171 | −83 | −64 | 4.12×10¹⁸ |
| 900 | 10²¹ | +0.248 | +56 | −24 | −7 | +41 | +71 | 4.87×10¹⁸ |

With four different tenths of the k-points left out of the fit, the mean S at 300 K and 10¹⁹ electrons per cm³ is −333.3, −333.1, −333.3 and −333.4.

### Limits

The error bar on a Seebeck coefficient from the bands alone is its largest change when a tenth of the k-points is left out of the fit. That covers the sampling alone, and not the functional or the model. Along [0 1 0] and (0.00, −0.03, 1.00) the holes' mass is over 3, so their motion that way would be by hopping, and band transport's values along it aren't to be believed. Along [0 1 0] and [0 0 1] the electrons' mass is over 3, so their motion that way would be by hopping, and band transport's values along it aren't to be believed. Spin–orbit coupling is left out of S13, though heavy elements make up much of a band edge in the run that relaxed the cell, so that side's mass is uncertain. No power factor is given. The least direct gap is under 0.5 eV in the r²SCAN+rVV10 run that relaxed the cell, so the lightest mass is probably too small. The bands are taken as rigid, and as they are at 0 K. Whether the crystal can be doped so far, or survives these temperatures, isn't decided here.
